# Simulated properties of GdHoScSnBr11, polymorph S354

The nominal charges in GdHoScSnBr11 are Gd +3, Ho +3, Sc +3, Sn +2 and Br -1. A structure search gave the polymorphs and their orderings their names. “The learned potential” is the interatomic potential of that search. Our DFT code, like VASP, is a plane-wave DFT code. r²SCAN+EpsX is a hybrid whose share of exact exchange is set by the crystal's calculated ε∞. These logs supplement a report on the compound, whose other calculations supply the inputs that aren't derived here.

S354, an ordered state, as partly relaxed in r²SCAN+rVV10 with no U, in fractional coordinates:
P1; a 6.727, b 7.933, c 18.014, α 83.0, β 80.4, γ 72.9
Gd 0.115 0.140 0.362
Gd 0.196 0.939 0.104
Ho 0.190 0.443 0.104
Ho 0.117 0.639 0.360
Sc 0.976 0.871 0.591
Sc 0.336 0.224 0.876
Sn 0.326 0.718 0.853
Sn 0.992 0.344 0.614
Br 0.452 0.651 0.009
Br 0.608 0.932 0.831
Br 0.844 0.923 0.450
Br 0.672 0.163 0.617
Br 0.882 0.768 0.102
Br 0.934 0.466 0.268
Br 0.067 0.037 0.938
Br 0.248 0.048 0.516
Br 0.130 0.905 0.707
Br 0.374 0.614 0.196
Br 0.426 0.805 0.358
Br 0.469 0.149 0.016
Br 0.636 0.383 0.842
Br 0.862 0.439 0.457
Br 0.712 0.685 0.644
Br 0.882 0.269 0.108
Br 0.939 0.955 0.266
Br 0.063 0.500 0.948
Br 0.249 0.581 0.535
Br 0.185 0.375 0.757
Br 0.369 0.127 0.200
Br 0.427 0.318 0.364
Gd has 8 Br at 2.83–3.20 Å; Ho has 7 or 8 Br at 2.77–3.17 Å; Sc has 6 Br at 2.53–2.77 Å; Sn has 6 Br at 2.85–3.17 Å.
By those neighbours, the Gd polyhedra share edges with one another and form isolated groups; the Ho polyhedra share edges with one another and form isolated groups; no two Sc share an anion; no two Sn share an anion. All the bonds between cations and anions together form sheets.

A calculation below may use another cell or other axes, or relax the structure again.

## Magnetism of GdHoScSnBr11, polymorph S354

These runs look for the magnetic ground state. They fix a Hubbard U, try several fillings of the open shells, and go on to compare spin orders where there are any to compare.

Starting structure, polymorph S354, from a relaxation in r²SCAN+rVV10 that didn't meet its tolerances
atoms  volume (Å³ an atom)
30     30.100

Our DFT code, linear response in r²SCAN+U, polymorph S354, in the lowest state of the search below, with U in = Gd 4.0 eV, Ho 4.0 eV, cell repeated 1×1×1
Crystal: 30 atoms, lattice volume = 902.998 Å³
The response gave no U.

Mean energy of the shell's filled levels (eV), polymorph S354, and the U at which r²SCAN+U meets HSE06: U in + (HSE06 − at U in) / (at U in + 1 − at U in)
element  measured from                       HSE06   at U in  at U in + 1  U (eV)
Gd       the mean of the filled Br p levels  -4.81   -4.928   -5.475       3.78
Ho       the mean of the filled Br p levels  -4.437  -4.485   -5.072       3.92

U by element, polymorph S354. The U used comes from the state before the last search, as the mean over that element's sites, and the last column is how far it moves when recalculated in that search's lowest state
element  U used (eV)  from                           change (eV)
Gd       4.0          not calculated: a trial value  -0.22
Ho       4.0          not calculated: a trial value  -0.08

Occupation-matrix control in r²SCAN+U, polymorph S354, Ho with 10 electrons: 63 of 63 starts converged (its two orbital bases give 63 distinct high-spin fillings), and the lowest 10 are listed.

start                                                                    above lowest (eV an ion)  gap (eV)  moments (μB)
↑ z3 xz2 yz2 z(x2-y2) xyz x(x2-3y2) y(3x2-y2), ↓ xz2 z(x2-y2) y(3x2-y2)  0.0000                    1.93      Gd +7.03,+7.02 Ho +4.01,+4.01
↑ z3 xz2 yz2 z(x2-y2) xyz x(x2-3y2) y(3x2-y2), ↓ yz2 z(x2-y2) x(x2-3y2)  0.0000                    1.93      Gd +7.03,+7.02 Ho +4.01,+4.01
↑ x3 y3 z3 x(y2-z2) y(z2-x2) z(x2-y2) xyz, ↓ x(y2-z2) y(z2-x2) xyz       0.0001                    1.93      Gd +7.03,+7.02 Ho +4.01,+4.01
↑ x3 y3 z3 x(y2-z2) y(z2-x2) z(x2-y2) xyz, ↓ x3 x(y2-z2) y(z2-x2)        0.0002                    1.93      Gd +7.03,+7.02 Ho +4.01,+4.01
↑ z3 xz2 yz2 z(x2-y2) xyz x(x2-3y2) y(3x2-y2), ↓ z3 xz2 y(3x2-y2)        0.0063                    1.93      Gd +7.03,+7.02 Ho +4.01,+4.01
↑ z3 xz2 yz2 z(x2-y2) xyz x(x2-3y2) y(3x2-y2), ↓ xz2 z(x2-y2) xyz        0.0312                    1.70      Gd +7.03,+7.02 Ho +4.01,+4.01
↑ z3 xz2 yz2 z(x2-y2) xyz x(x2-3y2) y(3x2-y2), ↓ z3 xyz x(x2-3y2)        0.0644                    1.69      Gd +7.03,+7.02 Ho +4.01,+4.01
↑ z3 xz2 yz2 z(x2-y2) xyz x(x2-3y2) y(3x2-y2), ↓ z3 xz2 xyz              0.0644                    1.70      Gd +7.03,+7.02 Ho +4.01,+4.01
↑ x3 y3 z3 x(y2-z2) y(z2-x2) z(x2-y2) xyz, ↓ x3 y3 x(y2-z2)              0.0655                    1.51      Gd +7.03,+7.02 Ho +4.01,+4.01
↑ x3 y3 z3 x(y2-z2) y(z2-x2) z(x2-y2) xyz, ↓ x(y2-z2) y(z2-x2) z(x2-y2)  0.0667                    1.71      Gd +7.03,+7.02 Ho +4.01,+4.01

The routes to the ground state at that U, polymorph S354. Each is named for its start, which the run is free to leave. The fillings tried have the nominal charge's count of electrons, or one within an electron of it. Where none of them beat the state that the search began with, an element's lowest filling is that state's
route                          E (eV)         gap (eV)  moments (μB)
lowest of all                  -119210.50724  1.93      Gd +7.03,+7.02 Ho +4.01,+4.01
each element's lowest filling  -119210.50705  1.924     Gd +7.03,+7.02 Ho +4.01,+4.01
Our code's search              -119210.48119  1.917     Gd +7.03,+7.02 Ho -4.01,-4.01
U-ramping                      not converged            none

Unlike fillings after relaxation of the cell and atoms in r²SCAN+U+D4, polymorph S354. The spin orders are calculated on filling 1
state      atoms  volume (Å³ an atom)  space group  E (eV)         gap (eV)  moments (μB)
filling 1  30     30.604               P1           -119213.48798  1.847     Gd +7.03,+7.02 Ho +4.01,+4.01
filling 2  30     30.599               P1           -119213.48711  1.848     Gd +7.03,+7.02 Ho +4.01,+4.01

The primitive cell to which the supercells and wavevectors below refer, and its spins, polymorph S354
a =   6.7810  -0.0279  -0.0039  (Å; length 6.781)
b =   2.3519   7.6096   0.0054  (Å; length 7.965)
c =   3.0190   1.3648  17.7692  (Å; length 18.075)
element  fractional position   moment (μB)
Gd       0.1188 0.1402 0.3618  +7.03
Gd       0.1923 0.9422 0.1046  +7.02
Ho       0.1889 0.4437 0.1032  +4.01
Ho       0.1170 0.6398 0.3594  +4.01

Collinear spin orders in r²SCAN+U, polymorph S354, with the occupation matrices held (which in tests changed such energies by up to about a third): the lowest 14 of 55, each against parallel spins in its own supercell (rows of the matrix on the primitive cell)
supercell    spins         above parallel (meV a primitive cell)  gap (eV)
100/012/003  uuuuududdudu  0.008                                  1.92
100/011/003  uuuududuudud  0.009                                  1.85
100/020/001  ududdudu      0.013                                  1.85
100/011/002  ududdudu      0.014                                  1.85
101/011/002  uduuduuu      0.037                                  1.88
100/010/001  uuud          0.042                                  1.95
101/011/002  ududdudu      0.049                                  1.89
110/020/001  ududdudu      0.049                                  1.89
101/010/002  uuuudddd      0.053                                  1.96
200/010/001  uuuudddd      0.053                                  1.96
100/020/001  ududduud      0.058                                  1.84
100/020/001  udduduud      0.077                                  1.85
101/010/002  uuuddddu      0.087                                  1.96
100/020/001  uuuuuudd      0.087                                  1.84

The order that is called the lowest from here on, polymorph S354
uuuu in 100/010/001

Orders of polymorph S354 that are left out of that ranking and of the fit
supercell    spins     above parallel (meV a primitive cell)  why
101/011/002  uuuudddd  0.187                                  It lies far off the others' fit, as when an f shell's orbitals turn.

Our DFT code, the run with spin–orbit coupling, polymorph S354. Fully relativistic potentials give this energy a zero of its own.
r²SCAN+U gives a shell that isn't half full too little orbital moment, in an f shell by several times, so its orbital and total moments here are unreliable
Magnetization: |M| = 13.8776 μB,  M = (+13.8776, +0.0012, -0.0019) μB
E sigma→0 (E₀):  -119028.725974 eV
--- Hubbard shell moments (per corrected site; Tr N in electrons; μ in μ_B) ---
  shell 0 (Gd): Tr N=7.0309  μ_S=(+6.9386, -0.0000, -0.0000)  μ_L=(+0.0166, -0.0001, -0.0002)  μ=(+6.9552, -0.0001, -0.0002)
  shell 1 (Gd): Tr N=7.0559  μ_S=(-0.9780, +0.0001, -0.0014)  μ_L=(-0.0259, -0.0030, -0.0007)  μ=(-1.0039, -0.0030, -0.0021)
  shell 2 (Ho): Tr N=10.0004  μ_S=(+3.8897, +0.0003, +0.0001)  μ_L=(+1.0622, +0.0040, +0.0009)  μ=(+4.9519, +0.0043, +0.0010)
  shell 3 (Ho): Tr N=10.0008  μ_S=(+3.8895, +0.0001, -0.0001)  μ_L=(+1.0647, +0.0032, -0.0007)  μ=(+4.9542, +0.0033, -0.0008)

Our DFT code, high-frequency dielectric tensor by linear response in HSE06, polymorph S354, and the hybrid's share of exact exchange
  3.480    0.260    0.083
  0.260    4.329   -0.030
  0.083   -0.030    4.257
3 / trace = 3 / 12.066 = 0.249
Our DFT code warned that the k-mesh looks too coarse for this response.

### Limits

An order is the lowest only among the collinear ones that were tried, and on the one state of the open shells that they started from. Any temperature is for classical spins with fitted couplings. For an open f shell that isn't half filled, those leave out the shell's large anisotropy, and the temperature is no prediction.

## Charges and bonding of GdHoScSnBr11 in polymorph S354

It is one ordered structure, in space group P1.

Bader's analysis divides space at the surfaces across which the electron density has no gradient, so that each nucleus has a basin. The basins were found in the density of all electrons, rebuilt from the projector-augmented waves, with the weights of Yu and Trinkle in critic2. The smooth valence density was then added up in them, since a grid can't resolve the cusps at the nuclei.

The cell has 30 atoms, and these vectors in Å, which fix the axes x, y and z and all fractional coordinates: a₁ = (6.7266, -0.0123, 0.0021); a₂ = (2.3504, 7.5765, 0.0002); a₃ = (3.0136, 1.3479, 17.7092). The 4f electrons of Ho are kept in the core, so their levels, moments and transitions are left out. The density is that of r²SCAN+rVV10 in VASP at 600 eV, on a 3×3×1 mesh of k-points, and is tabulated on a grid of 100×120×270 points. A Hubbard U − J of 5.2 eV on the f shell of Gd is added, as calculated in VASP for this composition, from linear response, and the structure is kept as it was relaxed, without a U and with the relaxation's own spins. The spins are parallel, as in the relaxation, which need not be the lowest order.

```
       N       E                     dE             d eps       ncg     rms          rms(c)
DAV:   1     0.332396397907E+04    0.33240E+04   -0.10310E+05  6344   0.451E+03
DAV:   2     0.556742668095E+03   -0.27672E+04   -0.25383E+04  6832   0.133E+03
DAV:   3    -0.366599678641E+03   -0.92334E+03   -0.86693E+03  6816   0.449E+02
DAV:   4    -0.573827915726E+03   -0.20723E+03   -0.19956E+03  6824   0.241E+02
DAV:   5    -0.607376770827E+03   -0.33549E+02   -0.32949E+02  6880   0.954E+01
DAV:   6    -0.613768970794E+03   -0.63922E+01   -0.62864E+01  6880   0.535E+01    0.140E+02
DAV:   7    -0.561169322363E+03    0.52600E+02   -0.38513E+01  6168   0.671E+01    0.731E+01
DAV:   8    -0.562058559509E+03   -0.88924E+00   -0.15577E+01  6712   0.177E+01    0.740E+01
DAV:   9    -0.562262276568E+03   -0.20372E+00   -0.27311E+00  6744   0.103E+01    0.777E+01
DAV:  10    -0.561474989061E+03    0.78729E+00   -0.61533E+00  6648   0.118E+01    0.921E+01
DAV:  11    -0.561879604298E+03   -0.40462E+00   -0.48532E+00  6368   0.105E+01    0.145E+02
DAV:  12    -0.562002109087E+03   -0.12250E+00   -0.96068E+00  5480   0.211E+01    0.421E+01
DAV:  13    -0.562795326469E+03   -0.79322E+00   -0.50822E+00  6504   0.112E+01    0.758E+01
DAV:  14    -0.562930228098E+03   -0.13490E+00   -0.12056E+00  6792   0.625E+00    0.844E+01
DAV:  15    -0.562476160222E+03    0.45407E+00   -0.32977E-01  6472   0.392E+00    0.888E+01
DAV:  16    -0.561939576478E+03    0.53658E+00   -0.15318E+00  6052   0.600E+00    0.527E+01
DAV:  17    -0.561967245819E+03   -0.27669E-01   -0.20967E-01  6832   0.259E+00    0.533E+01
DAV:  18    -0.561966848732E+03    0.39709E-03   -0.26466E-02  6856   0.876E-01    0.565E+01
DAV:  19    -0.561937502838E+03    0.29346E-01   -0.44859E-02  6440   0.111E+00    0.477E+01
DAV:  20    -0.561907650210E+03    0.29853E-01   -0.25547E-01  5904   0.253E+00    0.144E+01
DAV:  21    -0.561923341461E+03   -0.15691E-01   -0.17543E-01  6496   0.196E+00    0.775E+00
DAV:  22    -0.561921066468E+03    0.22750E-02   -0.33522E-02  6284   0.119E+00    0.823E+00
DAV:  23    -0.561918361355E+03    0.27051E-02   -0.14715E-02  6608   0.598E-01    0.644E+00
DAV:  24    -0.561918455577E+03   -0.94222E-04   -0.55483E-03  6828   0.388E-01    0.506E+00
DAV:  25    -0.561918820023E+03   -0.36445E-03   -0.34382E-03  6840   0.216E-01    0.459E+00
DAV:  26    -0.561918703992E+03    0.11603E-03   -0.24915E-03  6336   0.282E-01    0.192E+00
DAV:  27    -0.561918813826E+03   -0.10983E-03   -0.14155E-03  6552   0.174E-01    0.445E-01
DAV:  28    -0.561918872907E+03   -0.59081E-04   -0.55817E-04  6456   0.113E-01    0.335E-01
DAV:  29    -0.561918904854E+03   -0.31947E-04   -0.26776E-04  5504   0.773E-02    0.152E-02
DAV:  30    -0.561918918962E+03   -0.14108E-04   -0.14617E-04  4436   0.618E-02    0.396E-02
DAV:  31    -0.561918926121E+03   -0.71591E-05   -0.89758E-05  3920   0.506E-02
   1 F= -.56191893E+03 E0= -.56191893E+03  d E =-.401296E-35  mag=    14.0000
```

This is critic2's table, with the atoms in order of atomic number. Volumes are in bohr³, each of 0.14818 Å³. The last column has the valence electrons in each basin, and the columns cp, ncp and mult, which label the sites, aren't used. Nor are Pop and Lap, the sums of the whole density and its Laplacian, which the cusps spoil.

```
* Integrated atomic properties
# Integrable properties 1 to 4
# Id   cp   ncp   Name  Z   mult     Volume            Pop             Lap          electrons
  1    1    1      Sc   21  --   7.21590666E+01  1.82560753E+01 -3.21277014E-02  9.10986018E+00
  2    2    2      Sc   21  --   7.16196949E+01  1.83518434E+01 -1.65751180E-02  9.11085425E+00
  3    3    3      Br   35  --   2.24216131E+02  3.43459412E+01  1.00811758E+00  7.64524471E+00
  4    4    4      Br   35  --   2.64850530E+02  3.43374630E+01  5.06851546E-01  7.60442046E+00
  5    5    5      Br   35  --   2.20067256E+02  3.41893322E+01  3.84905463E-01  7.67275192E+00
  6    6    6      Br   35  --   2.56783072E+02  3.41392889E+01  6.24258281E-01  7.61008313E+00
  7    7    7      Br   35  --   2.33666355E+02  3.43844784E+01 -2.95337002E-01  7.64620251E+00
  8    8    8      Br   35  --   2.18454832E+02  3.42359367E+01  1.22194355E+00  7.66670104E+00
  9    9    9      Br   35  --   2.34737133E+02  3.46105356E+01  3.13061667E-01  7.65314080E+00
  10   10   10     Br   35  --   2.20318530E+02  3.49269988E+01  1.14868470E-01  7.64441347E+00
  11   11   11     Br   35  --   2.64670567E+02  3.46682235E+01  5.49128524E-01  7.63728790E+00
  12   12   12     Br   35  --   2.17897896E+02  3.48682743E+01  1.56844657E+00  7.66561991E+00
  13   13   13     Br   35  --   2.28423764E+02  3.40670067E+01 -8.79489147E-01  7.64325571E+00
  14   14   14     Br   35  --   2.19092595E+02  3.58210579E+01 -6.73866625E-01  7.67219150E+00
  15   15   15     Br   35  --   2.52780499E+02  3.43227835E+01 -3.00184565E-01  7.60476056E+00
  16   16   16     Br   35  --   2.25737125E+02  3.46380491E+01  1.64418678E-04  7.64585065E+00
  17   17   17     Br   35  --   2.63702216E+02  3.58289458E+01 -1.82650557E-01  7.60861889E+00
  18   18   18     Br   35  --   2.27899176E+02  3.47010306E+01  2.51412962E+00  7.64286749E+00
  19   19   19     Br   35  --   2.18420042E+02  3.43337106E+01  2.86501249E-01  7.67147580E+00
  20   20   20     Br   35  --   2.26428114E+02  3.68862489E+01  6.17250245E-01  7.64076642E+00
  21   21   21     Br   35  --   2.42296774E+02  3.50564079E+01 -2.32023959E-01  7.64541392E+00
  22   22   22     Br   35  --   2.65845597E+02  3.41425514E+01  1.89306469E+00  7.63668870E+00
  23   23   23     Br   35  --   2.18900323E+02  4.20293811E+01  4.10582085E-01  7.67349024E+00
  24   24   24     Br   35  --   2.36037072E+02  3.51171699E+01  1.79112416E-01  7.64767858E+00
  25   25   25     Sn   50  --   1.63850773E+02  4.70600413E+01 -3.05524868E-01  1.27797286E+01
  26   26   26     Sn   50  --   1.62598871E+02  4.77305922E+01 -2.79307226E-01  1.27737970E+01
  27   27   27     Gd   64  --   1.14807810E+02  5.97861200E+01 -2.59750052E-02  1.59853675E+01
  28   28   28     Gd   64  --   1.14676927E+02  6.02254977E+01  3.23300183E+00  1.59858211E+01
  29   29   29     Ho   67  --   1.06199998E+02  1.06983215E+02 -1.20644735E+01  7.03777151E+00
  30   30   30     Ho   67  --   1.06595544E+02  6.17288511E+01 -1.37852927E-01  7.03787745E+00
------------------------------------------------------------------------------------------------
  Sum                            6.09373428E+03  1.19177305E+03 -7.33796357E-12  2.58000002E+02
```

critic2 took 10.0 s, reading the grids included, with 16 threads (AMD EPYC).

The basins hold 258.000 of the cell's 258 valence electrons, and fill 903.00 of its 903.00 Å³. An atom's charge is the valence count that the calculation gives it, less the electrons N in its basin. Its radius is that of a sphere of the basin's volume.

The moments are sums of VASP's spin density in soft-edged spheres round the atoms, as large as can be without overlapping (radii Gd 1.29 Å). They miss the spin between the spheres, so they can lie below VASP's projected moments.

| Site | Atoms | Fractional position | Valence | N | Charge (e) | Volume (Å³) | Radius (Å) | Moment in a sphere (μB) |
| --- | --- | --- | --- | --- | --- | --- | --- | --- |
| Gd1 | 1 | 0.115 0.140 0.362 | 18 | 15.985 | +2.015 | 17.01 | 1.60 | +7.04 |
| Gd2 | 1 | 0.196 0.939 0.104 | 18 | 15.986 | +2.014 | 16.99 | 1.59 | +7.04 |
| Ho1 | 1 | 0.190 0.443 0.104 | 9 | 7.038 | +1.962 | 15.74 | 1.55 | 0.00 |
| Ho2 | 1 | 0.117 0.639 0.360 | 9 | 7.038 | +1.962 | 15.80 | 1.56 | 0.00 |
| Sc1 | 1 | 0.976 0.871 0.591 | 11 | 9.110 | +1.890 | 10.69 | 1.37 | 0.00 |
| Sc2 | 1 | 0.336 0.224 0.876 | 11 | 9.111 | +1.889 | 10.61 | 1.36 | 0.00 |
| Sn1 | 1 | 0.326 0.718 0.853 | 14 | 12.780 | +1.220 | 24.28 | 1.80 | 0.00 |
| Sn2 | 1 | 0.992 0.344 0.614 | 14 | 12.774 | +1.226 | 24.09 | 1.79 | 0.00 |
| Br1 | 1 | 0.452 0.651 0.009 | 7 | 7.645 | -0.645 | 33.23 | 1.99 | -0.01 |
| Br2 | 1 | 0.608 0.932 0.831 | 7 | 7.604 | -0.604 | 39.25 | 2.11 | 0.00 |
| Br3 | 1 | 0.844 0.923 0.450 | 7 | 7.673 | -0.673 | 32.61 | 1.98 | -0.01 |
| Br4 | 1 | 0.672 0.163 0.617 | 7 | 7.610 | -0.610 | 38.05 | 2.09 | 0.00 |
| Br5 | 1 | 0.882 0.768 0.102 | 7 | 7.646 | -0.646 | 34.63 | 2.02 | -0.02 |
| Br6 | 1 | 0.934 0.466 0.268 | 7 | 7.667 | -0.667 | 32.37 | 1.98 | -0.01 |
| Br7 | 1 | 0.067 0.037 0.938 | 7 | 7.653 | -0.653 | 34.78 | 2.03 | -0.01 |
| Br8 | 1 | 0.248 0.048 0.516 | 7 | 7.644 | -0.644 | 32.65 | 1.98 | -0.01 |
| Br9 | 1 | 0.130 0.905 0.707 | 7 | 7.637 | -0.637 | 39.22 | 2.11 | 0.00 |
| Br10 | 1 | 0.374 0.614 0.196 | 7 | 7.666 | -0.666 | 32.29 | 1.98 | -0.01 |
| Br11 | 1 | 0.426 0.805 0.358 | 7 | 7.643 | -0.643 | 33.85 | 2.01 | -0.01 |
| Br12 | 1 | 0.469 0.149 0.016 | 7 | 7.672 | -0.672 | 32.47 | 1.98 | -0.01 |
| Br13 | 1 | 0.636 0.383 0.842 | 7 | 7.605 | -0.605 | 37.46 | 2.08 | 0.00 |
| Br14 | 1 | 0.862 0.439 0.457 | 7 | 7.646 | -0.646 | 33.45 | 2.00 | -0.01 |
| Br15 | 1 | 0.712 0.685 0.644 | 7 | 7.609 | -0.609 | 39.08 | 2.11 | 0.00 |
| Br16 | 1 | 0.882 0.269 0.108 | 7 | 7.643 | -0.643 | 33.77 | 2.01 | -0.01 |
| Br17 | 1 | 0.939 0.955 0.266 | 7 | 7.671 | -0.671 | 32.37 | 1.98 | -0.02 |
| Br18 | 1 | 0.063 0.500 0.948 | 7 | 7.641 | -0.641 | 33.55 | 2.00 | 0.00 |
| Br19 | 1 | 0.249 0.581 0.535 | 7 | 7.645 | -0.645 | 35.90 | 2.05 | 0.00 |
| Br20 | 1 | 0.185 0.375 0.757 | 7 | 7.637 | -0.637 | 39.39 | 2.11 | 0.00 |
| Br21 | 1 | 0.369 0.127 0.200 | 7 | 7.673 | -0.673 | 32.44 | 1.98 | -0.02 |
| Br22 | 1 | 0.427 0.318 0.364 | 7 | 7.648 | -0.648 | 34.98 | 2.03 | -0.01 |

For an error bar the charges were found again in r²SCAN+U with lighter settings: 500 eV, a 2×2×1 mesh, a grid of 80×96×216 points and no rVV10.

```
* Integrated atomic properties
# Integrable properties 1 to 4
# Id   cp   ncp   Name  Z   mult     Volume            Pop             Lap          electrons
  1    1    1      Sc   21  --   7.24022241E+01  1.83762231E+01 -2.10800892E-01  9.11027774E+00
  2    2    2      Sc   21  --   7.18578190E+01  1.85746273E+01  6.71460661E-01  9.11139942E+00
  3    3    3      Br   35  --   2.24162152E+02  3.42537357E+01  4.00203427E-01  7.64576515E+00
  4    4    4      Br   35  --   2.64857463E+02  3.39529561E+01 -6.08609750E-01  7.60516341E+00
  5    5    5      Br   35  --   2.19955273E+02  3.40273938E+01 -9.84840087E-01  7.67223644E+00
  6    6    6      Br   35  --   2.56796082E+02  3.42028108E+01  1.17159399E+00  7.61155917E+00
  7    7    7      Br   35  --   2.33618224E+02  3.41577414E+01  2.63181148E-01  7.64590352E+00
  8    8    8      Br   35  --   2.18362329E+02  3.43806540E+01  1.48774873E+00  7.66651438E+00
  9    9    9      Br   35  --   2.34712101E+02  3.39837501E+01  2.19664949E+00  7.65411502E+00
  10   10   10     Br   35  --   2.20302296E+02  3.40291854E+01  7.65280271E-01  7.64574581E+00
  11   11   11     Br   35  --   2.64623926E+02  3.41864025E+01  3.34860326E-01  7.63818477E+00
  12   12   12     Br   35  --   2.17804510E+02  3.45558582E+01  1.85801802E-02  7.66541969E+00
  13   13   13     Br   35  --   2.28363600E+02  3.42645779E+01 -5.69920997E-01  7.64273575E+00
  14   14   14     Br   35  --   2.18980238E+02  3.40076338E+01 -7.42024754E-01  7.67172647E+00
  15   15   15     Br   35  --   2.52769760E+02  3.63648077E+01  2.41635986E-01  7.60595009E+00
  16   16   16     Br   35  --   2.25680554E+02  3.50261297E+01  1.85549833E+00  7.64631508E+00
  17   17   17     Br   35  --   2.63703465E+02  4.07826049E+01 -7.77005627E-01  7.60957350E+00
  18   18   18     Br   35  --   2.27842264E+02  3.40133143E+01  4.99845567E-01  7.64226816E+00
  19   19   19     Br   35  --   2.18323487E+02  3.42323323E+01 -1.14883041E+00  7.67133712E+00
  20   20   20     Br   35  --   2.26407319E+02  3.86066635E+01 -2.51782465E+00  7.64200800E+00
  21   21   21     Br   35  --   2.42280889E+02  3.42048148E+01 -4.09338276E-01  7.64663874E+00
  22   22   22     Br   35  --   2.65837909E+02  3.42422122E+01 -2.15165297E-01  7.63776914E+00
  23   23   23     Br   35  --   2.18798780E+02  3.42116323E+01  1.56321026E-03  7.67327342E+00
  24   24   24     Br   35  --   2.35991947E+02  3.40552863E+01 -9.66097890E-01  7.64735895E+00
  25   25   25     Sn   50  --   1.63634154E+02  4.84191771E+01 -9.90689015E-01  1.27738734E+01
  26   26   26     Sn   50  --   1.62429611E+02  4.69811473E+01 -6.58610637E-01  1.27680680E+01
  27   27   27     Gd   64  --   1.15035866E+02  5.81892135E+01 -2.96875092E-01  1.59844672E+01
  28   28   28     Gd   64  --   1.14914754E+02  5.84916164E+01 -8.62841990E-01  1.59851086E+01
  29   29   29     Ho   67  --   1.06441804E+02  5.95263260E+01  1.15390472E+00  7.03948100E+00
  30   30   30     Ho   67  --   1.06843483E+02  6.10336892E+01  8.97469337E-01  7.03976126E+00
------------------------------------------------------------------------------------------------
  Sum                            6.09373428E+03  1.13533452E+03 -8.71192007E-12  2.57999998E+02
```

critic2 took 4.7 s, reading the grids included, with 16 threads (AMD EPYC).

Then they were found with those settings in the hybrid HSE06, with no U.

```
       N       E                     dE             d eps       ncg     rms          rms(c)
DAV:   1    -0.188389043123E+03   -0.18839E+03   -0.70458E+00  4800   0.123E+01    0.605E+01
DAV:   2    -0.188464013979E+03   -0.74971E-01   -0.69088E-01  5568   0.479E+00    0.439E+01
DAV:   3    -0.188461966361E+03    0.20476E-02   -0.78033E-02  5336   0.146E+00    0.318E+01
DAV:   4    -0.188461159613E+03    0.80675E-03   -0.19640E-02  4808   0.663E-01    0.233E+01
DAV:   5    -0.188460911675E+03    0.24794E-03   -0.73615E-03  3256   0.395E-01    0.173E+01
DAV:   6    -0.188460821854E+03    0.89821E-04   -0.43007E-03  2880   0.360E-01    0.129E+01
DAV:   7    -0.188460829966E+03   -0.81122E-05   -0.28243E-03  2752   0.460E-01    0.969E+00
DAV:   8    -0.188460902222E+03   -0.72256E-04   -0.22756E-03  2728   0.435E-01    0.727E+00
DAV:   9    -0.188461016208E+03   -0.11399E-03   -0.18662E-03  2624   0.483E-01    0.545E+00
DAV:  10    -0.188461162620E+03   -0.14641E-03   -0.17349E-03  2504   0.453E-01    0.409E+00
DAV:  11    -0.188461300861E+03   -0.13824E-03   -0.13763E-03  2328   0.477E-01    0.306E+00
DAV:  12    -0.188461428300E+03   -0.12744E-03   -0.11636E-03  2248   0.426E-01    0.230E+00
DAV:  13    -0.188461546470E+03   -0.11817E-03   -0.10386E-03  2184   0.443E-01    0.172E+00
DAV:  14    -0.188461650164E+03   -0.10369E-03   -0.90914E-04  2088   0.396E-01
   1 F= -.18846165E+03 E0= -.18846165E+03  d E =-.635947E-21  mag=    14.0000
```

```
* Integrated atomic properties
# Integrable properties 1 to 4
# Id   cp   ncp   Name  Z   mult     Volume            Pop             Lap          electrons
  1    1    1      Sc   21  --   7.17930616E+01  1.83250817E+01 -2.31877378E-01  9.05966063E+00
  2    2    2      Sc   21  --   7.12468993E+01  1.85234806E+01  6.49196369E-01  9.06079598E+00
  3    3    3      Br   35  --   2.24216653E+02  3.42593857E+01  3.15860684E-01  7.65124501E+00
  4    4    4      Br   35  --   2.65299323E+02  3.39684463E+01 -7.87281161E-01  7.62099025E+00
  5    5    5      Br   35  --   2.19918114E+02  3.40332118E+01 -9.37348551E-01  7.67777074E+00
  6    6    6      Br   35  --   2.57247630E+02  3.42188538E+01  1.02231971E+00  7.62779335E+00
  7    7    7      Br   35  --   2.33668127E+02  3.41614904E+01  2.50567151E-01  7.64944940E+00
  8    8    8      Br   35  --   2.18333274E+02  3.43842232E+01  1.40363817E+00  7.66955752E+00
  9    9    9      Br   35  --   2.34965145E+02  3.39967372E+01  2.16864127E+00  7.66708562E+00
  10   10   10     Br   35  --   2.20509813E+02  3.40414842E+01  7.34176321E-01  7.65785030E+00
  11   11   11     Br   35  --   2.65255887E+02  3.42070169E+01  3.96585065E-01  7.65891902E+00
  12   12   12     Br   35  --   2.17780168E+02  3.45594125E+01  3.18527319E-02  7.66849372E+00
  13   13   13     Br   35  --   2.28350275E+02  3.42687104E+01 -5.65404979E-01  7.64645034E+00
  14   14   14     Br   35  --   2.18943431E+02  3.40133628E+01 -7.41283961E-01  7.67725491E+00
  15   15   15     Br   35  --   2.53207272E+02  3.63803113E+01  1.82123813E-01  7.62174847E+00
  16   16   16     Br   35  --   2.25739842E+02  3.50319622E+01  1.82994482E+00  7.65189784E+00
  17   17   17     Br   35  --   2.64163541E+02  4.07982459E+01 -6.38964858E-01  7.62543148E+00
  18   18   18     Br   35  --   2.27845170E+02  3.40174465E+01  4.57156118E-01  7.64604690E+00
  19   19   19     Br   35  --   2.18337419E+02  3.42364921E+01 -1.11181786E+00  7.67506172E+00
  20   20   20     Br   35  --   2.26698578E+02  3.86185531E+01 -2.41487130E+00  7.65388248E+00
  21   21   21     Br   35  --   2.42599073E+02  3.42181952E+01 -4.37521335E-01  7.65996493E+00
  22   22   22     Br   35  --   2.66483421E+02  3.42624266E+01 -1.67866869E-01  7.65821610E+00
  23   23   23     Br   35  --   2.18812882E+02  3.42158697E+01  1.33960940E-02  7.67707381E+00
  24   24   24     Br   35  --   2.36063388E+02  3.40590976E+01 -9.51786763E-01  7.65091714E+00
  25   25   25     Sn   50  --   1.62161612E+02  4.83875757E+01 -7.83277625E-01  1.27429884E+01
  26   26   26     Sn   50  --   1.61000420E+02  4.69493915E+01 -6.78008661E-01  1.27369816E+01
  27   27   27     Gd   64  --   1.14981094E+02  5.81761033E+01 -2.96416723E-01  1.59714238E+01
  28   28   28     Gd   64  --   1.14845724E+02  5.84780062E+01 -7.67946711E-01  1.59716569E+01
  29   29   29     Ho   67  --   1.06440734E+02  5.95187751E+01  1.15403870E+00  7.03186631E+00
  30   30   30     Ho   67  --   1.06826310E+02  6.10255029E+01  9.02177729E-01  7.03152378E+00
------------------------------------------------------------------------------------------------
  Sum                            6.09373428E+03  1.13533485E+03 -9.96536187E-13  2.57999998E+02
```

The error bar is the root of the sum of the squares of the two changes in each element's mean. It covers the settings and the choice between these two functionals, and not the choice of how to divide space.

| Element | First run (e) | Lighter settings (e) | HSE06 (e) | ± |
| --- | --- | --- | --- | --- |
| Gd | +2.014 | +2.015 | +2.028 | 0.013 |
| Ho | +1.962 | +1.960 | +1.968 | 0.008 |
| Sc | +1.890 | +1.889 | +1.940 | 0.051 |
| Sn | +1.223 | +1.229 | +1.260 | 0.032 |
| Br | -0.645 | -0.645 | -0.654 | 0.009 |

Hirshfeld's rule divides space otherwise. It shares the density at each point among the atoms in proportion to their free, neutral densities, and usually gives smaller charges. Here it was applied to the smooth valence density of the first run.

```
* Integrated atomic properties
# Integrable properties 1 to 4
# Id   cp   ncp   Name  Z   mult     Volume            Pop             Lap          electrons
  1    1    1      Sc   21  --   1.92508236E+02  1.98792848E+01  3.00568749E+00  1.06801414E+01
  2    2    2      Sc   21  --   1.91324150E+02  1.99759340E+01  3.00265374E+00  1.06816341E+01
  3    3    3      Br   35  --   1.89201028E+02  3.38221659E+01 -9.98232685E-01  7.13172897E+00
  4    4    4      Br   35  --   2.22741148E+02  3.38603119E+01 -8.77839728E-01  7.13955969E+00
  5    5    5      Br   35  --   1.83393514E+02  3.36069946E+01 -1.11267654E+00  7.10459119E+00
  6    6    6      Br   35  --   2.18627148E+02  3.36793043E+01 -8.52337569E-01  7.16173752E+00
  7    7    7      Br   35  --   1.97969856E+02  3.38875640E+01 -9.11258444E-01  7.15878374E+00
  8    8    8      Br   35  --   1.83855423E+02  3.36999962E+01 -1.02330633E+00  7.14034236E+00
  9    9    9      Br   35  --   1.95461027E+02  3.40696121E+01 -1.04608279E+00  7.12604580E+00
  10   10   10     Br   35  --   1.87078445E+02  3.43883740E+01 -1.04432999E+00  7.12102204E+00
  11   11   11     Br   35  --   2.17141303E+02  3.42019481E+01 -9.12577854E-01  7.18369903E+00
  12   12   12     Br   35  --   1.83510872E+02  3.43318295E+01 -1.02057545E+00  7.13903958E+00
  13   13   13     Br   35  --   1.94842026E+02  3.35745570E+01 -9.09741761E-01  7.15976141E+00
  14   14   14     Br   35  --   1.82964252E+02  3.52383172E+01 -1.11065009E+00  7.10415822E+00
  15   15   15     Br   35  --   2.14681361E+02  3.38561523E+01 -8.60392502E-01  7.14996355E+00
  16   16   16     Br   35  --   1.90507072E+02  3.41185108E+01 -9.96857185E-01  7.13576447E+00
  17   17   17     Br   35  --   2.21174290E+02  3.53492241E+01 -8.92343297E-01  7.14106270E+00
  18   18   18     Br   35  --   1.94386571E+02  3.42083758E+01 -8.99201275E-01  7.15958085E+00
  19   19   19     Br   35  --   1.82958133E+02  3.37827867E+01 -1.07002168E+00  7.13259633E+00
  20   20   20     Br   35  --   1.93262809E+02  3.63685471E+01 -9.83428607E-01  7.13460490E+00
  21   21   21     Br   35  --   2.03654166E+02  3.45421866E+01 -9.81004218E-01  7.14314924E+00
  22   22   22     Br   35  --   2.18569896E+02  3.36788263E+01 -8.96218480E-01  7.18584027E+00
  23   23   23     Br   35  --   1.83205479E+02  4.14779277E+01 -1.07782597E+00  7.13419609E+00
  24   24   24     Br   35  --   1.99689114E+02  3.46213311E+01 -9.21565353E-01  7.16077325E+00
  25   25   25     Sn   50  --   2.43347770E+02  4.79050266E+01  1.66007345E+00  1.36116608E+01
  26   26   26     Sn   50  --   2.40393882E+02  4.85752591E+01  1.67351168E+00  1.36055680E+01
  27   27   27     Gd   64  --   2.28198767E+02  6.14673538E+01  3.29933861E+00  1.76121595E+01
  28   28   28     Gd   64  --   2.28218993E+02  6.19075329E+01  3.31029399E+00  1.76134072E+01
  29   29   29     Ho   67  --   2.04320905E+02  1.08477020E+02  2.69093363E+00  8.52429816E+00
  30   30   30     Ho   67  --   2.06546648E+02  6.32207974E+01  2.75597523E+00  8.52313143E+00
------------------------------------------------------------------------------------------------
  Sum                            6.09373428E+03  1.19177305E+03  4.57993643E-11  2.58000002E+02
```

critic2 took 18.0 s, reading the grids included, with 16 threads (AMD EPYC).

| Element | Valence | Mean N | Hirshfeld charge (e) | Bader charge (e) |
| --- | --- | --- | --- | --- |
| Gd | 18 | 17.613 | +0.387 | +2.014 |
| Ho | 9 | 8.524 | +0.476 | +1.962 |
| Sc | 11 | 10.681 | +0.319 | +1.890 |
| Sn | 14 | 13.609 | +0.391 | +1.223 |
| Br | 7 | 7.143 | -0.143 | -0.645 |

The nominal charges are oxidation states that were assumed with the composition, and not calculated, so they need not be this structure's. Against them the mean Bader charges are Gd +2.01 for +3 (67%), Ho +1.96 for +3 (65%), Sc +1.89 for +3 (63%), Sn +1.22 for +2 (61%) and Br -0.64 for -1 (64%).

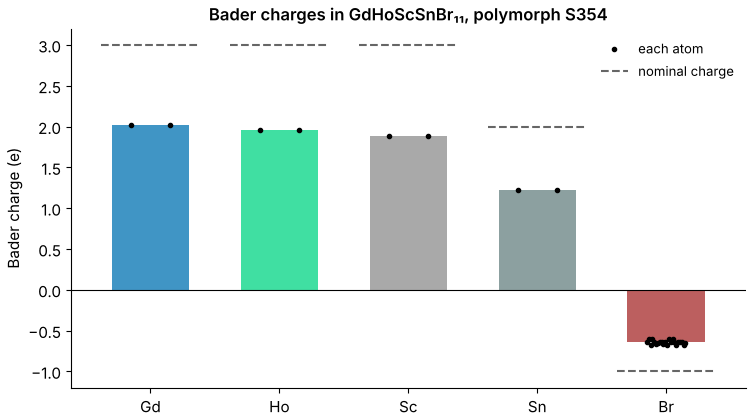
The Bader charge of each atom (dots) and each element's mean (bars), with the assumed nominal charges (dashed).

Neighbours are pairs with no third atom in the sphere that they span, and within 1.2 times either atom's nearest distance, with each distance scaled by the two covalent radii. A contact with under a fifth of the density of the densest one between the same elements is left out, as is one whose line dips twice. Along each pair's straight line the density of all electrons was interpolated, and its least value found. That lies close to the bond critical point of an unbent bond. It is low where closed shells touch, and higher where electrons are shared. Its place divides the distance into two radii.

| Pair | Distance (Å) | In the cell | Least density (e/Å³) | First radius (Å) | Second radius (Å) |
| --- | --- | --- | --- | --- | --- |
| Sc2–Br20 | 2.530 | 1 | 0.387 | 1.14 | 1.39 |
| Sc1–Br9 | 2.545 | 1 | 0.376 | 1.15 | 1.40 |
| Sc2–Br2 | 2.613 | 1 | 0.330 | 1.15 | 1.46 |
| Sc1–Br15 | 2.621 | 1 | 0.324 | 1.15 | 1.47 |
| Sc1–Br4 | 2.634 | 1 | 0.321 | 1.16 | 1.48 |
| Sc2–Br13 | 2.639 | 1 | 0.317 | 1.16 | 1.48 |
| Sc1–Br19 | 2.671 | 1 | 0.294 | 1.18 | 1.50 |
| Sc2–Br7 | 2.683 | 1 | 0.284 | 1.18 | 1.50 |
| Sc2–Br18 | 2.713 | 1 | 0.267 | 1.19 | 1.52 |
| Sc1–Br8 | 2.715 | 1 | 0.266 | 1.19 | 1.52 |
| Sc2–Br12 | 2.763 | 1 | 0.234 | 1.22 | 1.55 |
| Sc1–Br3 | 2.771 | 1 | 0.230 | 1.22 | 1.55 |
| Ho2–Br11 | 2.771 | 1 | 0.319 | 1.30 | 1.47 |
| Ho2–Br22 | 2.775 | 1 | 0.316 | 1.30 | 1.47 |
| Ho1–Br16 | 2.791 | 1 | 0.306 | 1.31 | 1.48 |
| Ho1–Br5 | 2.795 | 1 | 0.303 | 1.31 | 1.48 |
| Ho2–Br6 | 2.889 | 1 | 0.251 | 1.36 | 1.53 |
| Ho2–Br14 | 2.897 | 1 | 0.247 | 1.36 | 1.54 |
| Ho1–Br10 | 2.905 | 1 | 0.243 | 1.37 | 1.54 |
| Ho2–Br17 | 2.915 | 1 | 0.238 | 1.37 | 1.54 |
| Ho2–Br3 | 2.920 | 1 | 0.233 | 1.37 | 1.55 |
| Ho1–Br21 | 2.943 | 1 | 0.224 | 1.38 | 1.56 |
| Ho1–Br12 | 2.958 | 1 | 0.214 | 1.39 | 1.57 |
| Ho1–Br1 | 2.962 | 1 | 0.214 | 1.39 | 1.57 |
| Ho1–Br18 | 3.009 | 1 | 0.194 | 1.38 | 1.62 |
| Ho2–Br10 | 3.156 | 1 | 0.137 | 1.45 | 1.70 |
| Ho1–Br6 | 3.167 | 1 | 0.135 | 1.46 | 1.71 |
| Ho2–Br19 | 3.350 | 1 | 0.092 | 1.54 | 1.81 |
| Gd2–Br5 | 2.834 | 1 | 0.291 | 1.36 | 1.47 |
| Gd2–Br16 | 2.837 | 1 | 0.290 | 1.36 | 1.48 |
| Gd1–Br11 | 2.858 | 1 | 0.279 | 1.37 | 1.49 |
| Gd1–Br22 | 2.865 | 1 | 0.274 | 1.38 | 1.49 |
| Gd2–Br10 | 2.946 | 1 | 0.233 | 1.38 | 1.56 |
| Gd2–Br1 | 2.958 | 1 | 0.227 | 1.39 | 1.57 |
| Gd1–Br6 | 2.968 | 1 | 0.222 | 1.39 | 1.57 |
| Gd2–Br12 | 2.971 | 1 | 0.219 | 1.40 | 1.57 |
| Gd1–Br17 | 2.985 | 1 | 0.215 | 1.40 | 1.58 |
| Gd2–Br21 | 2.985 | 1 | 0.215 | 1.40 | 1.58 |
| Gd1–Br8 | 2.993 | 1 | 0.211 | 1.41 | 1.59 |
| Gd1–Br3 | 3.004 | 1 | 0.204 | 1.41 | 1.59 |
| Gd1–Br14 | 3.005 | 1 | 0.206 | 1.41 | 1.59 |
| Gd1–Br21 | 3.119 | 1 | 0.158 | 1.47 | 1.65 |
| Gd2–Br17 | 3.127 | 1 | 0.155 | 1.47 | 1.66 |
| Gd2–Br7 | 3.200 | 1 | 0.135 | 1.50 | 1.70 |
| Sn1–Br2 | 2.851 | 1 | 0.276 | 1.34 | 1.51 |
| Sn2–Br15 | 2.856 | 1 | 0.274 | 1.34 | 1.51 |
| Sn1–Br13 | 2.858 | 1 | 0.274 | 1.34 | 1.51 |
| Sn2–Br4 | 2.908 | 1 | 0.251 | 1.37 | 1.54 |
| Sn2–Br19 | 3.004 | 1 | 0.211 | 1.41 | 1.59 |
| Sn1–Br1 | 3.011 | 1 | 0.201 | 1.42 | 1.60 |
| Sn1–Br18 | 3.017 | 1 | 0.207 | 1.42 | 1.60 |
| Sn1–Br7 | 3.034 | 1 | 0.200 | 1.43 | 1.61 |
| Sn2–Br8 | 3.034 | 1 | 0.201 | 1.43 | 1.61 |
| Sn2–Br14 | 3.050 | 1 | 0.186 | 1.43 | 1.62 |
| Sn2–Br20 | 3.143 | 1 | 0.158 | 1.51 | 1.63 |
| Sn1–Br9 | 3.165 | 1 | 0.153 | 1.55 | 1.61 |
| Gd1–Ho2 | 3.954 | 1 | 0.071 | 1.90 | 2.06 |
| Gd2–Ho1 | 3.954 | 1 | 0.071 | 1.90 | 2.06 |
| Gd1–Ho2 | 3.979 | 1 | 0.071 | 1.91 | 2.07 |
| Gd2–Ho1 | 3.979 | 1 | 0.070 | 1.95 | 2.03 |
| Sc1–Sn2 | 3.860 | 1 | 0.065 | 1.81 | 2.05 |
| Sc2–Sn1 | 3.873 | 1 | 0.068 | 1.82 | 2.05 |

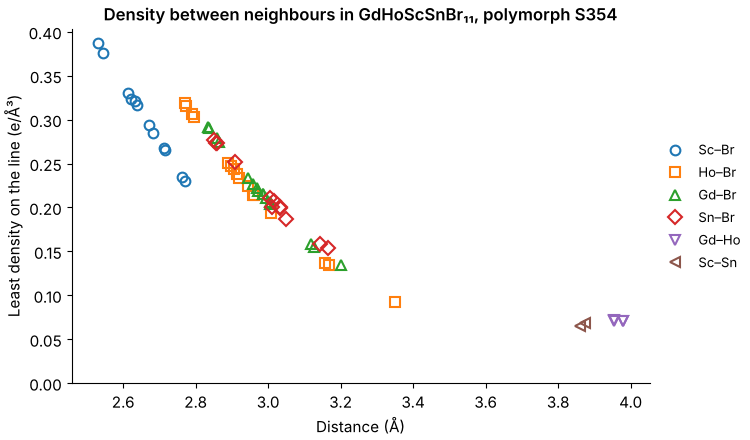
The least electron density on the straight line between each pair of neighbours, against their distance.

This is the density in e/Å³ along the densest contact of each pair of elements, against the share of the way from the first atom to the second.

| Share | Sc–Br, 2.53 Å | Ho–Br, 2.77 Å | Gd–Br, 2.83 Å | Sn–Br, 2.85 Å | Gd–Ho, 3.95 Å | Sc–Sn, 3.87 Å |
| --- | --- | --- | --- | --- | --- | --- |
| 0.15 | 7.93 | 23.4 | 21.2 | 19.4 | 5.57 | 3.64 |
| 0.20 | 5.26 | 7.43 | 6.49 | 7.6 | 2.06 | 1.15 |
| 0.25 | 2.82 | 3.46 | 3.12 | 2.67 | 0.721 | 0.339 |
| 0.30 | 1.38 | 1.66 | 1.56 | 1.06 | 0.26 | 0.134 |
| 0.35 | 0.7 | 0.804 | 0.772 | 0.532 | 0.119 | 0.0842 |
| 0.40 | 0.443 | 0.446 | 0.428 | 0.343 | 0.081 | 0.072 |
| 0.45 | 0.387 | 0.328 | 0.304 | 0.281 | 0.0722 | 0.0685 |
| 0.50 | 0.432 | 0.331 | 0.3 | 0.287 | 0.0715 | 0.0691 |
| 0.55 | 0.546 | 0.407 | 0.37 | 0.348 | 0.0731 | 0.0768 |
| 0.60 | 0.732 | 0.553 | 0.508 | 0.471 | 0.0807 | 0.0988 |
| 0.65 | 0.998 | 0.786 | 0.732 | 0.682 | 0.112 | 0.149 |
| 0.70 | 1.37 | 1.12 | 1.06 | 1 | 0.232 | 0.266 |
| 0.75 | 2.08 | 1.64 | 1.56 | 1.5 | 0.658 | 0.583 |
| 0.80 | 4.85 | 3.25 | 2.98 | 2.89 | 2.02 | 1.75 |
| 0.85 | 19.8 | 12.8 | 11.5 | 11.2 | 5.89 | 7.01 |

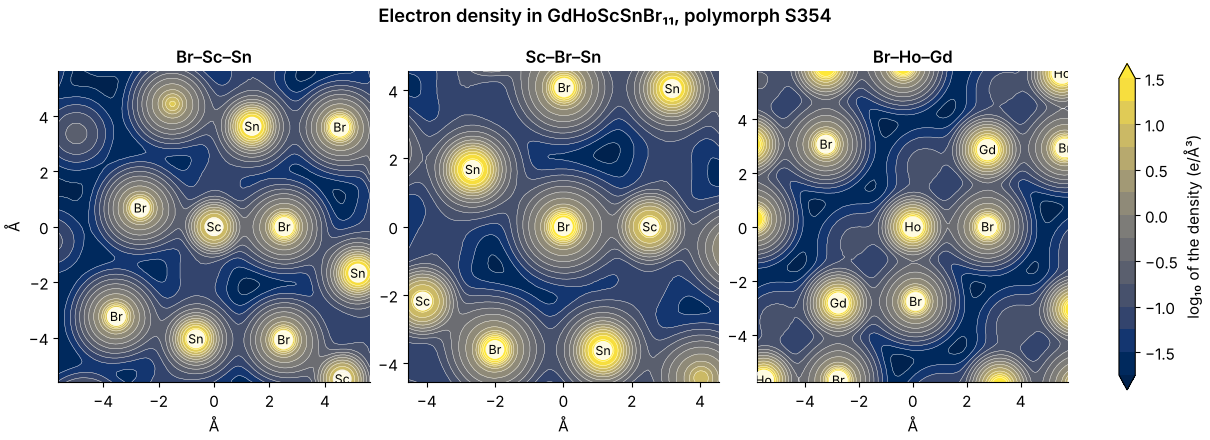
The density of all electrons in planes through Br–Sc–Sn, Sc–Br–Sn and Br–Ho–Gd, with contours a quarter of a decade apart. Atoms within 0.35 Å of a plane are labelled.

The electron localisation function, ELF, is near 1 where electrons pair, 0.5 in a uniform gas, and near 0 between closed shells. It was found from the smooth valence orbitals, as the mean of the two spins', on a grid of 40×48×108 points, so it is only qualitative near a nucleus, and means nothing inside the cores. These are its values along the same lines.

| Share | Sc–Br | Ho–Br | Gd–Br | Sn–Br | Gd–Ho | Sc–Sn |
| --- | --- | --- | --- | --- | --- | --- |
| 0.25 | 0.84 | 0.33 | 0.80 | 0.21 | 0.55 | 0.21 |
| 0.30 | 0.66 | 0.36 | 0.72 | 0.32 | 0.18 | 0.04 |
| 0.35 | 0.34 | 0.30 | 0.51 | 0.31 | 0.04 | 0.03 |
| 0.40 | 0.18 | 0.23 | 0.24 | 0.26 | 0.04 | 0.05 |
| 0.45 | 0.24 | 0.24 | 0.16 | 0.29 | 0.06 | 0.06 |
| 0.50 | 0.50 | 0.42 | 0.30 | 0.42 | 0.07 | 0.07 |
| 0.55 | 0.74 | 0.67 | 0.60 | 0.60 | 0.06 | 0.08 |
| 0.60 | 0.83 | 0.82 | 0.79 | 0.75 | 0.04 | 0.12 |
| 0.65 | 0.86 | 0.86 | 0.85 | 0.83 | 0.04 | 0.21 |
| 0.70 | 0.85 | 0.87 | 0.87 | 0.86 | 0.10 | 0.29 |
| 0.75 | 0.82 | 0.85 | 0.85 | 0.85 | 0.27 | 0.35 |

| Pair | Mean ELF where the density is least |
| --- | --- |
| Sc–Br | 0.19 |
| Ho–Br | 0.22 |
| Gd–Br | 0.16 |
| Sn–Br | 0.27 |
| Gd–Ho | 0.06 |
| Sc–Sn | 0.06 |

Its maxima above 0.6 that lie over 0.45 Å from every nucleus mark bonding pairs, lone pairs, or the closed outer shell of an anion or a cation. One this close to a heavy atom can lie inside its core. In a void with almost no density the function is unreliable. Those over 0.5 Å beyond the nearest atom's covalent radius aren't listed. This is the highest beside each site.

| Nearest site | ELF | Fractional position | Distance (Å) | Next nearest | Its distance (Å) |
| --- | --- | --- | --- | --- | --- |
| Br21 | 0.91 | 0.500 0.104 0.194 | 0.83 | Br12 | 3.22 |
| Br3 | 0.91 | 0.725 0.958 0.444 | 0.79 | Br8 | 3.16 |
| Br12 | 0.91 | 0.600 0.125 0.019 | 0.85 | Br7 | 3.15 |
| Br10 | 0.91 | 0.500 0.583 0.194 | 0.81 | Br6 | 3.25 |
| Br8 | 0.91 | 0.375 0.000 0.519 | 0.84 | Br3 | 3.10 |
| Br6 | 0.91 | 0.800 0.500 0.278 | 0.85 | Br11 | 3.21 |
| Br17 | 0.91 | 0.800 0.979 0.269 | 0.89 | Br21 | 3.18 |
| Br1 | 0.91 | 0.575 0.625 0.019 | 0.83 | Br18 | 3.22 |
| Br18 | 0.91 | 0.950 0.542 0.935 | 0.80 | Sc2 | 3.18 |
| Br19 | 0.91 | 0.375 0.562 0.537 | 0.83 | Sc1 | 3.16 |
| Br13 | 0.91 | 0.725 0.375 0.870 | 0.83 | Sc2 | 3.17 |
| Br14 | 0.91 | 0.725 0.479 0.454 | 0.89 | Br19 | 3.20 |
| Br7 | 0.91 | 0.950 0.062 0.926 | 0.81 | Sc2 | 3.17 |
| Br2 | 0.91 | 0.650 0.938 0.787 | 0.80 | Sc2 | 3.02 |
| Br11 | 0.91 | 0.475 0.792 0.398 | 0.83 | Br8 | 3.02 |
| Br4 | 0.91 | 0.600 0.208 0.583 | 0.82 | Sc1 | 3.10 |
| Br5 | 0.91 | 0.825 0.792 0.065 | 0.80 | Br18 | 3.20 |
| Br16 | 0.91 | 0.850 0.292 0.065 | 0.83 | Br18 | 2.96 |
| Br22 | 0.91 | 0.475 0.292 0.407 | 0.87 | Br8 | 3.12 |
| Br15 | 0.91 | 0.650 0.688 0.685 | 0.79 | Sc1 | 3.14 |
| Br9 | 0.90 | 0.250 0.917 0.694 | 0.83 | Sc1 | 2.95 |
| Br20 | 0.90 | 0.275 0.396 0.722 | 0.84 | Sc2 | 2.97 |
| Sc1 | 0.88 | 0.950 0.875 0.565 | 0.53 | Br3 | 2.25 |
| Sc2 | 0.88 | 0.375 0.188 0.898 | 0.53 | Br12 | 2.28 |
| Gd2 | 0.82 | 0.150 0.958 0.074 | 0.64 | Br7 | 2.57 |
| Gd1 | 0.82 | 0.175 0.104 0.333 | 0.64 | Br11 | 2.51 |

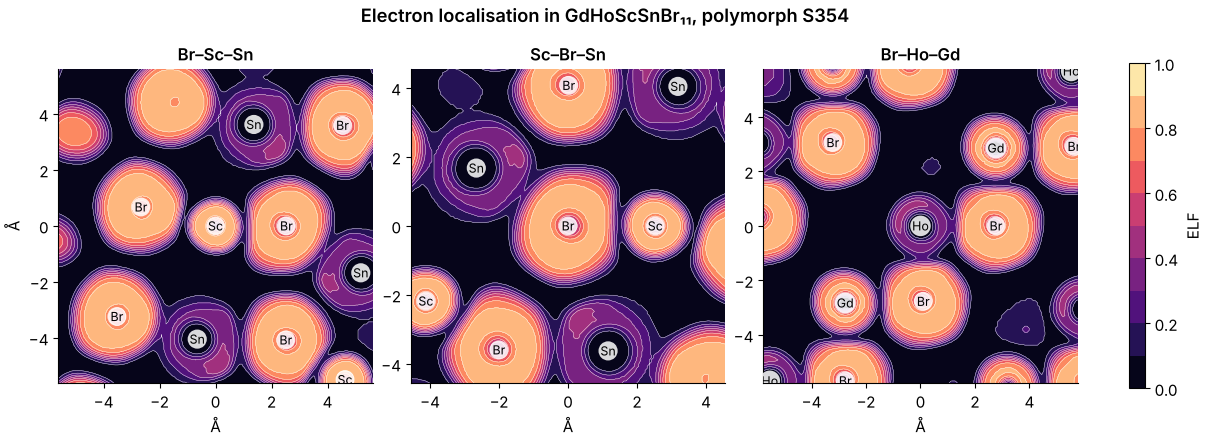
The electron localisation function of the valence electrons in planes through Br–Sc–Sn, Sc–Br–Sn and Br–Ho–Gd. Atoms within 0.35 Å of a plane are labelled, and values inside their cores mean nothing. Any specks or ragged edges where the density is low are numerical noise.

VASP averages an electron's electrostatic energy in the smooth density over a small sphere round each nucleus. Between atoms of one element, a lower energy tends to bind the core electrons more tightly. It isn't a core level, which also feels exchange and correlation, and the true shape of the atom's own shells inside its sphere. So calculated core levels can split by more or less. These are VASP's values in eV, with the atoms in order of atomic number.

```
 average (electrostatic) potential at core
       1-106.6702       2-106.6794       3 -68.4236       4 -68.0284       5 -68.6047
       6 -67.7987       7 -68.1873       8 -68.3835       9 -68.2009      10 -68.1872
      11 -67.7309      12 -68.3997      13 -68.1175      14 -68.6361      15 -67.9151
      16 -68.3633      17 -68.0332      18 -68.1400      19 -68.3807      20 -68.2064
      21 -68.0734      22 -67.7181      23 -68.3735      24 -68.1458      25 -84.3861
      26 -84.3830      27 -90.3944      28 -90.4112      29 -40.1523      30 -40.1080
```

| Site | Energy at the core (eV) | Below the element's mean (eV) | Madelung potential of the Bader charges (V) | Of the nominal charges (V) |
| --- | --- | --- | --- | --- |
| Gd1 | -90.394 | -0.01 | -12.72 | -19.16 |
| Gd2 | -90.411 | +0.01 | -12.68 | -19.08 |
| Ho1 | -40.152 | +0.02 | -12.61 | -19.40 |
| Ho2 | -40.108 | -0.02 | -12.69 | -19.52 |
| Sc1 | -106.670 | 0.00 | -13.83 | -21.74 |
| Sc2 | -106.679 | 0.00 | -13.72 | -21.58 |
| Sn1 | -84.386 | 0.00 | -9.07 | -14.55 |
| Sn2 | -84.383 | 0.00 | -9.23 | -14.75 |
| Br1 | -68.424 | +0.24 | +6.09 | +9.36 |
| Br2 | -68.028 | -0.16 | +4.66 | +7.87 |
| Br3 | -68.605 | +0.42 | +7.04 | +10.59 |
| Br4 | -67.799 | -0.39 | +4.43 | +7.45 |
| Br5 | -68.187 | 0.00 | +5.70 | +8.56 |
| Br6 | -68.383 | +0.20 | +6.59 | +9.71 |
| Br7 | -68.201 | +0.02 | +6.02 | +9.40 |
| Br8 | -68.187 | 0.00 | +6.12 | +9.59 |
| Br9 | -67.731 | -0.45 | +5.09 | +8.29 |
| Br10 | -68.400 | +0.22 | +6.63 | +9.78 |
| Br11 | -68.118 | -0.07 | +5.66 | +8.56 |
| Br12 | -68.636 | +0.45 | +7.12 | +10.72 |
| Br13 | -67.915 | -0.27 | +4.50 | +7.63 |
| Br14 | -68.363 | +0.18 | +5.99 | +9.21 |
| Br15 | -68.033 | -0.15 | +4.59 | +7.75 |
| Br16 | -68.140 | -0.04 | +5.69 | +8.59 |
| Br17 | -68.381 | +0.20 | +6.70 | +9.80 |
| Br18 | -68.206 | +0.02 | +6.07 | +9.62 |
| Br19 | -68.073 | -0.11 | +5.55 | +8.81 |
| Br20 | -67.718 | -0.47 | +5.05 | +8.23 |
| Br21 | -68.374 | +0.19 | +6.69 | +9.77 |
| Br22 | -68.146 | -0.04 | +5.63 | +8.44 |

The Madelung potentials are Ewald sums over point charges at the other nuclei. A higher one binds electrons more tightly, but it leaves out the atom's own charge and the shapes of its neighbours, so it need not follow small shifts. Their energy, E = ½ Σ qV, is -4.30 eV per atom with the Bader charges and -10.30 with the nominal ones.

## Thermal expansion and heat capacity of polymorph S354

The phonons here are calculated in the learned interatomic potential that was used for the structure search.

A harmonic crystal doesn't expand. A real one does because its frequencies change with strain, so that straining it can lower the phonons' free energy at the cost of some elastic energy. Two routes are taken. The first expands to first order about the static structure, which gives every direction. The second finds the least of the free energy over several volumes, which also gives the bulk modulus against temperature, but it keeps the static shape of the cell at each volume. Neither includes the change of frequency that the phonons' own amplitudes bring.

### Polymorph S354

The structure (P1, 30 atoms) was taken from DFT and relaxed again in the learned potential, since phonons need a structure at rest in the forces that are used. Its volume went from 30.100 to 29.539 Å³ per atom, a change of −1.9%, and the furthest that an atom moved within the cell was 0.049 Å. The conventional cell is then a = 6.672, b = 7.931 and c = 17.832 Å, with α = 82.9°, β = 80.3° and γ = 72.9°.

The force constants come from moving each of the 30 atoms of the primitive cell by ±0.02 Å along three axes, in a supercell of 1380 atoms whose shortest repeat is 36.5 Å. On a mesh of 12×10×4 wave vectors, which avoids Γ, the frequencies reach 8.93 THz and average 3.45 THz. The lowest is 0.11 THz, so none is imaginary.

The mesh's modes are spread as follows, per atom of the crystal. Each mode is divided among the elements by their shares of its kinetic energy.

| Frequency (THz) | All | Sc | Br | Sn | Gd | Ho |
| --- | --- | --- | --- | --- | --- | --- |
| 0.00 to 0.30 | 0.0040 | 0.0001 | 0.0026 | 0.0004 | 0.0004 | 0.0004 |
| 0.30 to 0.60 | 0.0326 | 0.0010 | 0.0217 | 0.0040 | 0.0028 | 0.0031 |
| 0.60 to 0.89 | 0.0903 | 0.0021 | 0.0591 | 0.0158 | 0.0058 | 0.0075 |
| 0.89 to 1.19 | 0.1222 | 0.0031 | 0.0826 | 0.0138 | 0.0089 | 0.0138 |
| 1.19 to 1.49 | 0.1424 | 0.0034 | 0.0934 | 0.0175 | 0.0127 | 0.0154 |
| 1.49 to 1.79 | 0.1904 | 0.0035 | 0.1150 | 0.0267 | 0.0222 | 0.0231 |
| 1.79 to 2.08 | 0.1876 | 0.0065 | 0.1225 | 0.0282 | 0.0141 | 0.0163 |
| 2.08 to 2.38 | 0.1614 | 0.0043 | 0.1172 | 0.0147 | 0.0130 | 0.0122 |
| 2.38 to 2.68 | 0.1839 | 0.0021 | 0.1431 | 0.0133 | 0.0141 | 0.0112 |
| 2.68 to 2.98 | 0.1679 | 0.0042 | 0.1322 | 0.0120 | 0.0109 | 0.0086 |
| 2.98 to 3.27 | 0.1908 | 0.0057 | 0.1541 | 0.0103 | 0.0100 | 0.0107 |
| 3.27 to 3.57 | 0.1593 | 0.0030 | 0.1399 | 0.0061 | 0.0059 | 0.0044 |
| 3.57 to 3.87 | 0.2024 | 0.0026 | 0.1796 | 0.0065 | 0.0071 | 0.0065 |
| 3.87 to 4.17 | 0.2349 | 0.0020 | 0.2100 | 0.0062 | 0.0091 | 0.0075 |
| 4.17 to 4.46 | 0.2246 | 0.0012 | 0.1929 | 0.0078 | 0.0118 | 0.0108 |
| 4.46 to 4.76 | 0.1228 | 0.0009 | 0.0967 | 0.0071 | 0.0109 | 0.0072 |
| 4.76 to 5.06 | 0.1406 | 0.0010 | 0.1170 | 0.0027 | 0.0109 | 0.0089 |
| 5.06 to 5.36 | 0.1018 | 0.0004 | 0.0742 | 0.0015 | 0.0121 | 0.0136 |
| 5.36 to 5.65 | 0.1337 | 0.0005 | 0.1005 | 0.0012 | 0.0150 | 0.0165 |
| 5.65 to 5.95 | 0.0064 | 0.0001 | 0.0035 | 0.0000 | 0.0013 | 0.0015 |
| 7.44 to 7.74 | 0.0835 | 0.0629 | 0.0181 | 0.0019 | 0.0003 | 0.0003 |
| 7.74 to 8.03 | 0.0499 | 0.0372 | 0.0107 | 0.0015 | 0.0002 | 0.0002 |
| 8.33 to 8.63 | 0.0463 | 0.0360 | 0.0093 | 0.0006 | 0.0002 | 0.0001 |
| 8.63 to 8.93 | 0.0204 | 0.0159 | 0.0041 | 0.0002 | 0.0001 | 0.0001 |

#### Heat capacity and entropy

With x = hν/kT, a mode adds k·x²eˣ/(eˣ − 1)² to the heat capacity, k[x/(eˣ − 1) − ln(1 − e⁻ˣ)] to the entropy, and hν/2 + kT ln(1 − e⁻ˣ) to the free energy. These are averaged over the mesh, and given per atom. The mean square frequency is 15.11 THz², which corresponds to a Debye temperature of (h/k)·√(5⟨ν²⟩/3) = 241 K.

| T (K) | Free energy (meV) | Energy (meV) | Entropy (k) | Cv (k) | Cv (J/(g K)) |
| --- | --- | --- | --- | --- | --- |
| 0 | 21.39 | 21.39 | 0.0000 | 0.0000 | 0.0000 |
| 30 | 21.03 | 22.12 | 0.4218 | 0.7744 | 0.0708 |
| 40 | 20.55 | 22.95 | 0.6954 | 1.1401 | 0.1042 |
| 50 | 19.83 | 24.07 | 0.9852 | 1.4600 | 0.1334 |
| 75 | 16.93 | 27.88 | 1.6945 | 2.0253 | 0.1851 |
| 100 | 12.58 | 32.63 | 2.3259 | 2.3507 | 0.2148 |
| 125 | 6.97 | 37.92 | 2.8730 | 2.5441 | 0.2325 |
| 150 | 0.26 | 43.54 | 3.3483 | 2.6653 | 0.2436 |
| 200 | −15.93 | 55.35 | 4.1360 | 2.8001 | 0.2559 |
| 250 | −35.16 | 67.57 | 4.7689 | 2.8683 | 0.2621 |
| 300 | −56.88 | 80.02 | 5.2956 | 2.9070 | 0.2656 |
| 350 | −80.69 | 92.60 | 5.7456 | 2.9310 | 0.2678 |
| 400 | −106.31 | 105.27 | 6.1381 | 2.9468 | 0.2693 |
| 450 | −133.52 | 117.99 | 6.4859 | 2.9578 | 0.2703 |
| 500 | −162.15 | 130.75 | 6.7979 | 2.9657 | 0.2710 |
| 600 | −223.13 | 156.36 | 7.3396 | 2.9761 | 0.2720 |
| 700 | −288.41 | 182.03 | 7.7989 | 2.9824 | 0.2725 |
| 800 | −357.37 | 207.75 | 8.1974 | 2.9865 | 0.2729 |
| 900 | −429.55 | 233.50 | 8.5494 | 2.9893 | 0.2732 |
| 1000 | −504.61 | 259.27 | 8.8644 | 2.9913 | 0.2734 |

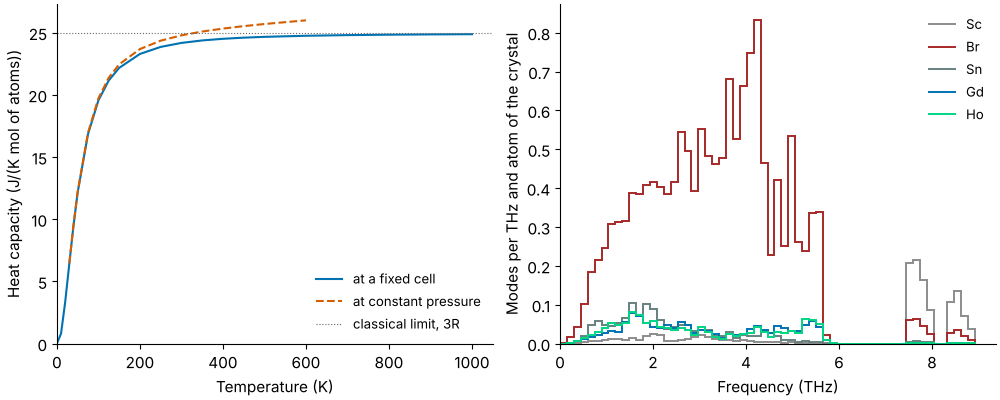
The lattice's heat capacity in S354 (left), and the density of the phonons from which it comes, divided among the elements by their shares of each mode's kinetic energy (right). The curve at constant pressure ends before the strain from warming passes 1.7% in the mean or 3% in one direction.

#### Stiffness

The cell was strained by ±0.6% in each of the six Voigt directions, with shears as engineering strains, and its atoms were relaxed each time. x, y and z are the Cartesian axes in which the conventional cell's unit vectors are a = (1.000, −0.001, 0.000), b = (0.295, 0.955, 0.000), c = (0.168, 0.076, 0.983). Stresses are in GPa, and positive in tension.

| Strain | xx | yy | zz | yz | xz | xy | Energy (meV/atom) | Largest shift (Å) |
| --- | --- | --- | --- | --- | --- | --- | --- | --- |
| +xx | 0.114 | 0.046 | 0.038 | −0.003 | 0.002 | −0.002 | 0.068 | 0.034 |
| −xx | −0.128 | −0.051 | −0.042 | 0.003 | −0.003 | 0.000 | 0.073 | 0.031 |
| +yy | 0.044 | 0.266 | 0.036 | −0.010 | 0.008 | 0.045 | 0.149 | 0.063 |
| −yy | −0.053 | −0.290 | −0.052 | 0.012 | −0.009 | −0.047 | 0.158 | 0.050 |
| +zz | 0.036 | 0.037 | 0.167 | −0.014 | 0.013 | −0.005 | 0.094 | 0.077 |
| −zz | −0.044 | −0.050 | −0.183 | 0.014 | −0.011 | 0.004 | 0.100 | 0.066 |
| +yz | −0.005 | −0.014 | −0.018 | 0.051 | 0.005 | −0.004 | 0.032 | 0.033 |
| −yz | 0.002 | 0.008 | 0.010 | −0.055 | −0.005 | 0.003 | 0.034 | 0.030 |
| +xz | 0.001 | 0.007 | 0.011 | 0.005 | 0.041 | 0.002 | 0.027 | 0.013 |
| −xz | −0.004 | −0.009 | −0.013 | −0.005 | −0.041 | −0.002 | 0.027 | 0.013 |
| +xy | −0.002 | 0.045 | −0.005 | −0.004 | 0.002 | 0.053 | 0.033 | 0.019 |
| −xy | 0.000 | −0.047 | 0.003 | 0.004 | −0.002 | −0.051 | 0.033 | 0.018 |

Each column of the stiffness is the difference between two such stresses over 0.012. So C₁₁ = (0.114 − (−0.128))/0.012 = 20.1 GPa. Making the matrix symmetric and giving it the relaxed structure's symmetry changes no entry by more than 0.1 GPa.

| C (GPa) | xx | yy | zz | yz | xz | xy |
| --- | --- | --- | --- | --- | --- | --- |
| xx | 20.1 | 8.1 | 6.6 | −0.6 | 0.4 | −0.2 |
| yy | 8.1 | 46.3 | 7.3 | −1.8 | 1.4 | 7.7 |
| zz | 6.6 | 7.3 | 29.2 | −2.3 | 2.0 | −0.7 |
| yz | −0.6 | −1.8 | −2.3 | 8.8 | 0.8 | −0.6 |
| xz | 0.4 | 1.4 | 2.0 | 0.8 | 6.9 | 0.4 |
| xy | −0.2 | 7.7 | −0.7 | −0.6 | 0.4 | 8.6 |

Its least eigenvalue is 6.0 GPa, so it resists every strain. Its inverse is the compliance S, and one over the sum of S's upper left nine entries is the static bulk modulus under even pressure, 13.4 GPa.

#### Grüneisen parameters

The force constants were calculated again in each of the twelve strained cells. A mode with eigenvector e and angular frequency ω then has γᵢ = −⟨e|∂D/∂εᵢ|e⟩/(2ω²) = −∂ln ω/∂εᵢ, where D is the dynamical matrix, and its volume parameter is the mean of γ along x, y and z. The optical modes at Γ are these. Modes within 0.005 THz share their mean. No separate long-range electric term is added to the phonons, so the splitting of longitudinal from transverse optical modes is missing at Γ and rough near it.

| Mode | THz | Mostly | γ xx | γ yy | γ zz | γ volume |
| --- | --- | --- | --- | --- | --- | --- |
| 4 | 0.66 | Br 66% | 5.18 | 4.22 | 9.43 | 6.28 |
| 5 | 0.71 | Br 75% | 5.13 | 8.11 | 13.71 | 8.98 |
| 6 | 0.74 | Br 68% | 3.19 | 1.55 | 3.39 | 2.71 |
| 7 | 0.82 | Br 65% | 4.26 | 7.95 | 8.28 | 6.83 |
| 8 | 1.16 | Br 65% | −0.63 | −2.96 | 5.00 | 0.47 |
| 9 | 1.23 | Br 49% | 1.46 | 1.56 | 1.33 | 1.45 |
| 10 | 1.32 | Br 79% | 1.37 | 2.98 | 5.38 | 3.24 |
| 11 | 1.36 | Br 73% | 0.45 | 0.75 | 3.46 | 1.55 |
| 12 | 1.48 | Br 56% | 0.57 | 0.42 | 1.11 | 0.70 |
| 13 | 1.58 | Br 54% | 0.75 | 1.31 | 1.18 | 1.08 |
| 14 | 1.60 | Br 48% | 0.41 | 0.74 | 0.55 | 0.56 |
| 15 | 1.63 | Br 47% | 0.18 | 0.77 | 0.72 | 0.56 |
| 16 | 1.67 | Br 60% | 0.25 | −0.16 | 1.60 | 0.56 |
| 17 | 1.69 | Br 49% | 0.70 | 0.99 | 2.11 | 1.27 |
| 18 | 1.73 | Br 66% | 0.76 | 0.96 | 1.57 | 1.10 |
| 19 | 1.76 | Br 64% | −0.31 | −2.15 | 0.93 | −0.51 |
| 20 | 1.87 | Br 74% | 0.01 | −1.29 | 1.83 | 0.18 |
| 21 | 1.93 | Br 55% | 0.29 | −0.31 | 1.16 | 0.38 |
| 22 | 1.98 | Br 43% | −0.05 | −1.05 | 1.70 | 0.20 |
| 23 | 2.01 | Br 66% | 0.06 | −1.01 | 2.12 | 0.39 |
| 24 | 2.08 | Br 77% | 0.56 | −0.31 | 1.53 | 0.59 |
| 25 | 2.12 | Br 71% | 0.85 | 0.41 | 0.63 | 0.63 |
| 26 | 2.18 | Br 86% | 0.47 | −0.03 | 1.49 | 0.65 |
| 27 | 2.30 | Br 70% | 0.52 | 0.27 | 1.90 | 0.90 |
| 28 | 2.37 | Br 67% | 0.38 | −0.08 | 1.56 | 0.62 |
| 29 | 2.45 | Br 74% | 0.61 | 1.58 | 0.33 | 0.84 |
| 30 | 2.49 | Br 80% | 0.58 | 1.35 | 0.36 | 0.76 |
| 31 | 2.52 | Br 77% | 0.55 | 1.35 | 0.69 | 0.86 |
| 32 | 2.60 | Br 84% | 0.10 | 0.60 | 0.80 | 0.50 |
| 33 | 2.61 | Br 90% | 0.64 | −0.65 | 1.15 | 0.38 |
| 34 | 2.71 | Br 79% | 0.66 | 0.69 | 0.85 | 0.73 |
| 35 | 2.77 | Br 81% | 0.36 | 0.42 | 0.35 | 0.38 |
| 36 | 2.84 | Br 82% | 0.81 | 0.87 | 0.84 | 0.84 |
| 37 | 2.87 | Br 76% | 0.48 | 0.14 | 0.34 | 0.32 |
| 38 | 2.95 | Br 84% | 0.46 | 0.88 | 0.40 | 0.58 |
| 39 | 3.03 | Br 80% | 0.42 | 0.99 | 0.71 | 0.71 |
| 40 | 3.08 | Br 78% | 0.65 | 0.27 | 0.23 | 0.38 |
| 41 | 3.11 | Br 79% | 0.78 | 0.87 | 0.35 | 0.67 |
| 42 | 3.14 | Br 80% | 0.69 | 0.43 | 0.45 | 0.52 |
| 43 | 3.20 | Br 81% | 0.55 | 0.14 | 0.62 | 0.44 |
| 44 | 3.22 | Br 79% | 0.28 | 0.41 | 0.43 | 0.37 |
| 45 | 3.30 | Br 90% | 0.32 | 0.29 | 0.24 | 0.28 |
| 46 | 3.36 | Br 89% | 0.57 | 0.54 | 0.77 | 0.63 |
| 47 | 3.41 | Br 77% | 0.89 | 1.66 | 0.30 | 0.95 |
| 48 | 3.43 | Br 96% | 0.65 | 0.88 | 0.14 | 0.56 |
| 49 | 3.51 | Br 96% | 0.72 | 0.94 | 0.08 | 0.58 |
| 50 | 3.55 | Br 89% | 0.75 | 1.49 | 0.70 | 0.98 |
| 51 | 3.57 | Br 90% | 0.75 | 1.60 | 0.74 | 1.03 |
| 52 | 3.63 | Br 83% | 0.53 | 1.06 | 0.68 | 0.76 |
| 53 | 3.65 | Br 88% | 0.29 | 0.01 | 0.77 | 0.36 |
| 54 | 3.72 | Br 86% | 0.49 | 0.94 | 0.61 | 0.68 |
| 55 | 3.79 | Br 87% | 0.44 | 0.74 | 0.64 | 0.61 |
| 56 | 3.85 | Br 90% | 0.58 | 1.08 | 0.53 | 0.73 |
| 57 | 3.90 | Br 87% | 0.47 | 1.34 | 0.44 | 0.75 |
| 58 | 3.96 | Br 86% | 0.31 | 1.13 | 0.48 | 0.64 |
| 59 | 3.99 | Br 90% | 0.84 | 1.71 | 1.11 | 1.22 |
| 60 | 4.01 | Br 87% | 0.62 | 1.51 | 0.90 | 1.01 |
| 61 | 4.08 | Br 90% | 0.59 | 1.25 | 0.49 | 0.78 |
| 62 | 4.12 | Br 93% | 0.57 | 0.86 | 0.43 | 0.62 |
| 63 | 4.14 | Br 89% | 0.52 | 1.12 | 0.59 | 0.74 |
| 64 | 4.19 | Br 89% | 0.59 | 1.02 | 0.33 | 0.65 |
| 65 | 4.21 | Br 87% | 0.46 | 0.88 | 0.55 | 0.63 |
| 66 | 4.24 | Br 90% | 0.39 | 0.78 | 0.44 | 0.54 |
| 67 | 4.28 | Br 90% | 0.53 | 0.80 | 0.47 | 0.60 |
| 68 | 4.30 | Br 83% | 0.37 | 0.78 | 0.14 | 0.43 |
| 69 | 4.37 | Br 83% | 0.54 | 0.95 | 0.33 | 0.61 |
| 70 | 4.43 | Br 92% | 0.22 | 0.75 | 0.44 | 0.47 |
| 71 | 4.51 | Br 73% | 0.76 | 1.32 | 0.69 | 0.92 |
| 72 | 4.65 | Br 91% | 0.31 | 0.69 | 0.52 | 0.51 |
| 73 | 4.69 | Br 92% | 0.36 | 0.82 | 0.67 | 0.62 |
| 74 | 4.93 | Br 82% | 0.39 | 0.74 | 0.45 | 0.53 |
| 75 | 4.96 | Br 91% | 0.24 | 0.26 | 0.70 | 0.40 |
| 76 | 4.96 | Br 96% | 0.24 | 0.26 | 0.70 | 0.40 |
| 77 | 5.02 | Br 71% | 0.32 | 0.80 | 0.50 | 0.54 |
| 78 | 5.18 | Br 84% | 0.29 | 0.33 | 0.73 | 0.45 |
| 79 | 5.24 | Br 67% | 0.28 | 1.32 | 0.26 | 0.62 |
| 80 | 5.35 | Br 64% | 0.08 | 1.18 | 0.13 | 0.46 |
| 81 | 5.40 | Br 67% | 0.52 | 0.83 | 0.29 | 0.55 |
| 82 | 5.42 | Br 67% | 0.44 | 1.00 | 0.26 | 0.57 |
| 83 | 5.51 | Br 82% | 0.24 | 0.63 | 0.57 | 0.48 |
| 84 | 5.56 | Br 79% | 0.27 | 0.52 | 0.58 | 0.46 |
| 85 | 7.50 | Sc 73% | 0.02 | 0.40 | −0.36 | 0.02 |
| 86 | 7.59 | Sc 73% | 0.00 | 0.52 | 0.02 | 0.18 |
| 87 | 7.65 | Sc 74% | 0.08 | 0.20 | −0.16 | 0.04 |
| 88 | 7.86 | Sc 74% | 0.28 | 0.91 | 0.34 | 0.51 |
| 89 | 8.41 | Sc 77% | −0.52 | −1.02 | −0.53 | −0.69 |
| 90 | 8.64 | Sc 77% | −0.30 | −0.52 | −0.15 | −0.33 |

Over the whole mesh, with the branches numbered by frequency at each wave vector:

| Branch | Range (THz) | Mean γ | Its standard deviation | Heat capacity at 300 K (k) | Mostly |
| --- | --- | --- | --- | --- | --- |
| 1 | 0.11 to 0.76 | 5.24 | 2.91 | 0.999 | Br 66% |
| 2 | 0.15 to 0.81 | 4.43 | 2.68 | 0.999 | Br 64% |
| 3 | 0.20 to 0.95 | 4.72 | 3.09 | 0.999 | Br 68% |
| 4 | 0.48 to 1.02 | 3.59 | 1.95 | 0.998 | Br 66% |
| 5 | 0.61 to 1.10 | 2.72 | 1.50 | 0.998 | Br 65% |
| 6 | 0.76 to 1.14 | 3.03 | 1.29 | 0.998 | Br 68% |
| 7 | 0.85 to 1.22 | 2.65 | 1.20 | 0.997 | Br 68% |
| 8 | 1.10 to 1.27 | 2.10 | 1.25 | 0.997 | Br 70% |
| 9 | 1.21 to 1.33 | 2.40 | 0.82 | 0.997 | Br 70% |
| 10 | 1.27 to 1.41 | 2.03 | 0.75 | 0.996 | Br 65% |
| 11 | 1.33 to 1.46 | 1.53 | 0.75 | 0.996 | Br 64% |
| 12 | 1.42 to 1.55 | 1.07 | 0.45 | 0.995 | Br 59% |
| 13 | 1.48 to 1.59 | 1.01 | 0.45 | 0.995 | Br 58% |
| 14 | 1.52 to 1.61 | 0.98 | 0.43 | 0.995 | Br 59% |
| 15 | 1.58 to 1.68 | 0.87 | 0.28 | 0.994 | Br 58% |
| 16 | 1.64 to 1.72 | 0.59 | 0.33 | 0.994 | Br 60% |
| 17 | 1.69 to 1.78 | 0.55 | 0.25 | 0.994 | Br 66% |
| 18 | 1.73 to 1.84 | 0.50 | 0.37 | 0.993 | Br 66% |
| 19 | 1.78 to 1.93 | 0.41 | 0.43 | 0.993 | Br 63% |
| 20 | 1.83 to 2.00 | 0.51 | 0.44 | 0.992 | Br 63% |
| 21 | 1.88 to 2.02 | 0.75 | 0.35 | 0.992 | Br 67% |
| 22 | 1.94 to 2.08 | 0.54 | 0.46 | 0.992 | Br 64% |
| 23 | 1.99 to 2.16 | 0.56 | 0.51 | 0.991 | Br 68% |
| 24 | 2.05 to 2.20 | 0.79 | 0.39 | 0.991 | Br 69% |
| 25 | 2.09 to 2.26 | 0.66 | 0.40 | 0.990 | Br 70% |
| 26 | 2.14 to 2.31 | 0.84 | 0.36 | 0.990 | Br 74% |
| 27 | 2.23 to 2.34 | 0.75 | 0.28 | 0.989 | Br 77% |
| 28 | 2.28 to 2.41 | 0.80 | 0.27 | 0.988 | Br 72% |
| 29 | 2.38 to 2.45 | 0.66 | 0.11 | 0.988 | Br 77% |
| 30 | 2.43 to 2.55 | 0.52 | 0.19 | 0.987 | Br 80% |
| 31 | 2.47 to 2.58 | 0.65 | 0.19 | 0.986 | Br 78% |
| 32 | 2.55 to 2.64 | 0.63 | 0.17 | 0.986 | Br 76% |
| 33 | 2.57 to 2.68 | 0.58 | 0.12 | 0.985 | Br 80% |
| 34 | 2.62 to 2.74 | 0.61 | 0.11 | 0.985 | Br 77% |
| 35 | 2.67 to 2.81 | 0.64 | 0.15 | 0.984 | Br 77% |
| 36 | 2.71 to 2.85 | 0.68 | 0.20 | 0.983 | Br 80% |
| 37 | 2.76 to 2.92 | 0.65 | 0.17 | 0.983 | Br 78% |
| 38 | 2.80 to 3.01 | 0.71 | 0.14 | 0.982 | Br 78% |
| 39 | 2.90 to 3.05 | 0.62 | 0.18 | 0.981 | Br 81% |
| 40 | 2.97 to 3.10 | 0.62 | 0.19 | 0.981 | Br 81% |
| 41 | 3.00 to 3.14 | 0.65 | 0.20 | 0.980 | Br 80% |
| 42 | 3.05 to 3.17 | 0.59 | 0.19 | 0.980 | Br 81% |
| 43 | 3.15 to 3.23 | 0.54 | 0.13 | 0.979 | Br 80% |
| 44 | 3.20 to 3.28 | 0.62 | 0.24 | 0.978 | Br 82% |
| 45 | 3.25 to 3.34 | 0.59 | 0.17 | 0.977 | Br 85% |
| 46 | 3.29 to 3.41 | 0.59 | 0.17 | 0.976 | Br 87% |
| 47 | 3.35 to 3.50 | 0.64 | 0.13 | 0.975 | Br 87% |
| 48 | 3.38 to 3.57 | 0.65 | 0.10 | 0.974 | Br 89% |
| 49 | 3.48 to 3.64 | 0.63 | 0.08 | 0.973 | Br 91% |
| 50 | 3.50 to 3.70 | 0.66 | 0.14 | 0.973 | Br 90% |
| 51 | 3.57 to 3.72 | 0.72 | 0.15 | 0.972 | Br 89% |
| 52 | 3.61 to 3.76 | 0.66 | 0.11 | 0.972 | Br 88% |
| 53 | 3.64 to 3.81 | 0.67 | 0.13 | 0.971 | Br 88% |
| 54 | 3.70 to 3.83 | 0.70 | 0.12 | 0.970 | Br 89% |
| 55 | 3.78 to 3.89 | 0.71 | 0.08 | 0.969 | Br 89% |
| 56 | 3.84 to 3.95 | 0.67 | 0.09 | 0.968 | Br 90% |
| 57 | 3.90 to 3.98 | 0.67 | 0.09 | 0.968 | Br 90% |
| 58 | 3.94 to 4.02 | 0.64 | 0.16 | 0.967 | Br 89% |
| 59 | 3.97 to 4.06 | 0.74 | 0.19 | 0.966 | Br 89% |
| 60 | 4.01 to 4.11 | 0.73 | 0.17 | 0.966 | Br 88% |
| 61 | 4.06 to 4.15 | 0.62 | 0.10 | 0.965 | Br 90% |
| 62 | 4.10 to 4.20 | 0.61 | 0.08 | 0.964 | Br 90% |
| 63 | 4.11 to 4.22 | 0.66 | 0.10 | 0.964 | Br 88% |
| 64 | 4.16 to 4.25 | 0.64 | 0.07 | 0.963 | Br 90% |
| 65 | 4.18 to 4.31 | 0.62 | 0.07 | 0.962 | Br 88% |
| 66 | 4.23 to 4.34 | 0.63 | 0.07 | 0.962 | Br 87% |
| 67 | 4.27 to 4.45 | 0.59 | 0.10 | 0.961 | Br 84% |
| 68 | 4.31 to 4.53 | 0.50 | 0.12 | 0.960 | Br 81% |
| 69 | 4.36 to 4.58 | 0.54 | 0.15 | 0.959 | Br 79% |
| 70 | 4.40 to 4.68 | 0.57 | 0.10 | 0.957 | Br 79% |
| 71 | 4.42 to 4.75 | 0.65 | 0.09 | 0.956 | Br 77% |
| 72 | 4.61 to 4.81 | 0.62 | 0.07 | 0.954 | Br 81% |
| 73 | 4.66 to 4.88 | 0.60 | 0.07 | 0.953 | Br 78% |
| 74 | 4.73 to 4.93 | 0.45 | 0.18 | 0.952 | Br 79% |
| 75 | 4.90 to 5.00 | 0.46 | 0.07 | 0.949 | Br 87% |
| 76 | 4.94 to 5.10 | 0.49 | 0.09 | 0.949 | Br 87% |
| 77 | 4.97 to 5.13 | 0.49 | 0.11 | 0.948 | Br 84% |
| 78 | 5.10 to 5.22 | 0.48 | 0.07 | 0.945 | Br 82% |
| 79 | 5.17 to 5.38 | 0.54 | 0.07 | 0.943 | Br 70% |
| 80 | 5.21 to 5.44 | 0.54 | 0.07 | 0.942 | Br 67% |
| 81 | 5.26 to 5.51 | 0.54 | 0.07 | 0.940 | Br 67% |
| 82 | 5.37 to 5.54 | 0.46 | 0.07 | 0.938 | Br 80% |
| 83 | 5.50 to 5.59 | 0.45 | 0.08 | 0.937 | Br 84% |
| 84 | 5.52 to 5.81 | 0.53 | 0.05 | 0.935 | Br 66% |
| 85 | 7.48 to 7.59 | −0.11 | 0.26 | 0.887 | Sc 76% |
| 86 | 7.54 to 7.70 | 0.13 | 0.19 | 0.885 | Sc 75% |
| 87 | 7.66 to 7.80 | 0.11 | 0.31 | 0.882 | Sc 75% |
| 88 | 7.80 to 8.00 | 0.04 | 0.37 | 0.877 | Sc 75% |
| 89 | 8.38 to 8.61 | −0.28 | 0.20 | 0.860 | Sc 78% |
| 90 | 8.53 to 8.93 | −0.17 | 0.22 | 0.854 | Sc 78% |

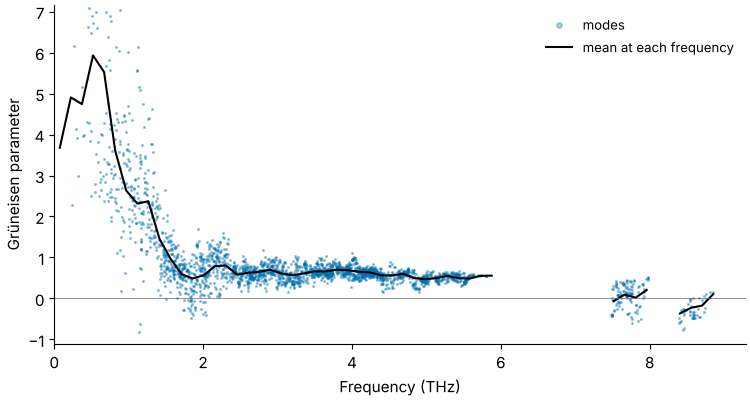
The volume Grüneisen parameters of 2,500 modes of S354 picked at random from the mesh, of which 15 lie outside the plot. A positive one softens as the crystal swells. Modes with a negative one hold 4.3% of the heat capacity at 300 K.

#### Expansion to first order

Warming at a fixed cell builds up a thermal pressure, positive in compression, whose slope with temperature is Σ c·γᵢ/V over the modes, where c is a mode's heat capacity. Letting the cell yield turns that into α = S·Σ c·γ/V. At 300 K, Cv = 2.9070 k per atom and V = 29.539 Å³ per atom, so Cv/V = 1.3587 MPa/K.

| Direction | γ, weighted by heat capacity | Thermal pressure's slope (MPa/K) | α (10⁻⁶/K) |
| --- | --- | --- | --- |
| xx | 0.714 | 0.970 | 28.25 |
| yy | 0.842 | 1.144 | 13.25 |
| zz | 1.161 | 1.578 | 45.91 |
| yz | −0.021 | −0.029 | 14.03 |
| xz | 0.063 | 0.086 | −6.52 |
| xy | 0.039 | 0.053 | 0.24 |

The first three add up to a volume coefficient of 87.4×10⁻⁶/K, and the shears are engineering strains. The tensor's principal values are 11.8, 27.8, 47.9×10⁻⁶/K. Zero-point motion alone swells the static cell by 0.45% in volume. The heat capacity at constant pressure adds T·V·α·C·α, which is 0.0732 k per atom at 300 K.

| T (K) | γ = αBV/Cv | α along a (10⁻⁶/K) | along b | along c | α volume | Volume over the static one (%) | Cp (J/(K mol of atoms)) |
| --- | --- | --- | --- | --- | --- | --- | --- |
| 30 | 1.671 | 15.67 | 4.12 | 26.50 | 45.01 | 0.520 | 6.456 |
| 40 | 1.379 | 18.46 | 5.57 | 31.72 | 54.68 | 0.570 | 9.513 |
| 50 | 1.221 | 20.65 | 7.11 | 35.22 | 62.02 | 0.628 | 12.192 |
| 75 | 1.042 | 24.09 | 10.11 | 40.04 | 73.39 | 0.799 | 16.949 |
| 100 | 0.967 | 25.81 | 11.85 | 42.24 | 79.10 | 0.991 | 19.712 |
| 125 | 0.929 | 26.74 | 12.85 | 43.38 | 82.20 | 1.193 | 21.378 |
| 150 | 0.906 | 27.27 | 13.46 | 44.03 | 84.03 | 1.401 | 22.443 |
| 200 | 0.882 | 27.83 | 14.12 | 44.70 | 85.96 | 1.826 | 23.675 |
| 250 | 0.871 | 28.10 | 14.44 | 45.02 | 86.89 | 2.259 | 24.350 |
| 300 | 0.864 | 28.25 | 14.63 | 45.20 | 87.40 | 2.694 | 24.779 |
| 350 | 0.860 | 28.34 | 14.74 | 45.31 | 87.72 | 3.132 | 25.085 |
| 400 | 0.858 | 28.39 | 14.81 | 45.38 | 87.92 | 3.571 | 25.322 |
| 450 | 0.856 | 28.43 | 14.86 | 45.42 | 88.06 | 4.011 | 25.519 |
| 500 | 0.855 | 28.46 | 14.89 | 45.46 | 88.16 | 4.452 | 25.690 |
| 600 | 0.853 | 28.50 | 14.94 | 45.50 | 88.30 | 5.334 | 25.986 |

Under 30 K the mesh is too coarse for the few modes that count. By 700 K the strain from warming has passed 1.7% in the mean or 3% in one direction, and a theory of first order gives no value.

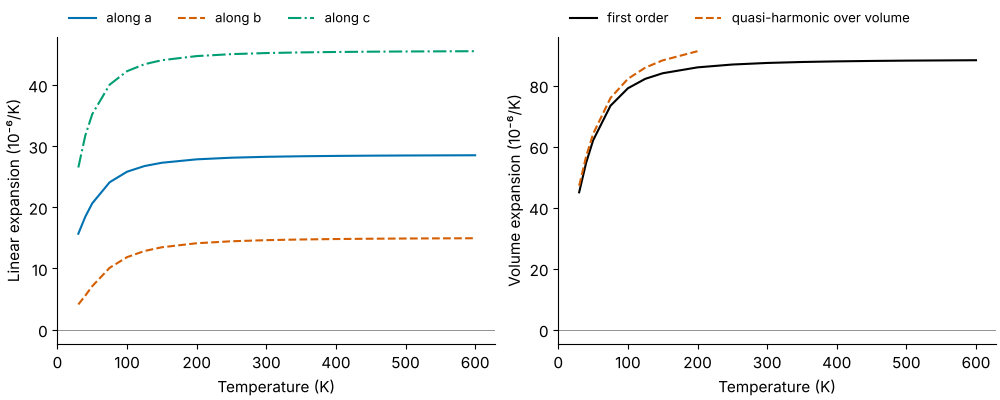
The coefficients of thermal expansion of S354, along the conventional cell's axes to first order (left) and of its volume (right). The first-order curves end before the strain from warming passes 1.7% in the mean or 3% in one direction. The quasi-harmonic curve ends where its least free energy leaves the volumes in the fit, or at 1,000 K.

#### The quasi-harmonic approximation over volume

At each of these volumes the cell's shape and the atoms were relaxed in the static potential, and the phonons were calculated again. Energies are in meV per atom, the static one being measured from the static minimum.

| Change (%) | Volume (Å³/atom) | Static energy | Static pressure (GPa) | Lowest mode (THz) | Mean (THz) | Phonons' free energy at 0 K | 300 K | 600 K | 900 K | In the fit |
| --- | --- | --- | --- | --- | --- | --- | --- | --- | --- | --- |
| −3.5 | 28.505 | 1.79 | 0.598 | 0.13 | 3.523 | 21.86 | −54.33 | −218.09 | −422.01 | yes |
| −2.0 | 28.948 | 0.55 | 0.310 | 0.12 | 3.488 | 21.64 | −55.48 | −220.37 | −425.43 | yes |
| −1.0 | 29.244 | 0.13 | 0.146 | 0.11 | 3.467 | 21.51 | −56.17 | −221.74 | −427.47 | yes |
| 0.0 | 29.539 | 0.00 | 0.000 | 0.11 | 3.448 | 21.39 | −56.88 | −223.13 | −429.55 | yes |
| 1.0 | 29.834 | 0.12 | −0.123 | 0.10 | 3.431 | 21.28 | −57.52 | −224.41 | −431.47 | yes |
| 2.0 | 30.130 | 0.44 | −0.224 | 0.09 | 3.416 | 21.19 | −58.13 | −225.60 | −433.25 | yes |
| 3.5 | 30.573 | 1.21 | −0.319 | 0.08i | 3.399 | 21.09 | −58.86 | −226.93 | −435.12 | no |
| 5.0 | 31.016 | 1.44 | −0.268 | 0.10 | 3.424 | 21.24 | −57.97 | −225.30 | −432.80 | no |
| 7.0 | 31.607 | 2.84 | −0.482 | 0.09 | 3.393 | 21.05 | −58.94 | −227.20 | −435.63 | no |
| 9.5 | 32.345 | 5.53 | −0.670 | 0.07 | 3.364 | 20.87 | −59.95 | −229.20 | −438.64 | no |

Modes that are imaginary or under 0.1 THz are left out of the sums, and take their entropy with them. So the fit uses the longest run of volumes round the static one in which a real lowest mode keeps a third of its frequency, the share that is left out changes by under 0.05%, the cell relaxed, and the results lie on smooth curves.

The static energy is fitted by a third-order Birch–Murnaghan curve, which gives the calculated pressures within 0.01 GPa, and the phonons' free energy by a parabola, which misses it at 300 K by at most 0.017 meV per atom. Their sum F is least at the equilibrium volume. There B = V·∂²F/∂V², α = (∂s/∂V)/B with s the entropy, and Cp = Cv + T·V·B·α².

| T (K) | Volume (Å³/atom) | B (GPa) | α volume (10⁻⁶/K) | The same to first order | Cp (J/(K mol of atoms)) |
| --- | --- | --- | --- | --- | --- |
| 0 | 29.6724 | 13.2 | 0.0 | 0.0 | 0.000 |
| 50 | 29.7273 | 12.8 | 64.1 | 62.0 | 12.231 |
| 75 | 29.7797 | 12.6 | 75.9 | 73.4 | 16.979 |
| 100 | 29.8390 | 12.3 | 82.2 | 79.1 | 19.730 |
| 125 | 29.9019 | 12.1 | 85.9 | 82.2 | 21.384 |
| 150 | 29.9669 | 11.9 | 88.3 | 84.0 | 22.436 |
| 200 | 30.1022 | 11.4 | 91.3 | 86.0 | 23.645 |

By 250 K the least free energy has left the volumes in the fit, and no value is given.

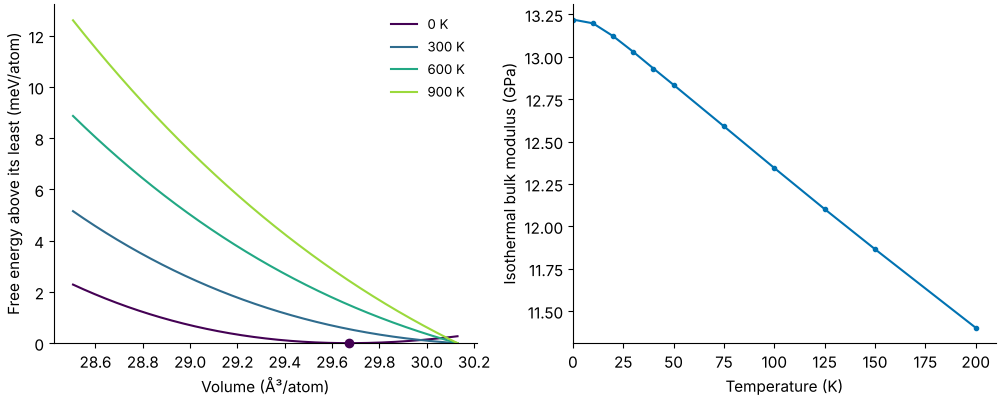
The fitted quasi-harmonic free energy of S354 against volume, each curve measured from its own lowest value, with a dot on each minimum that lies inside the range (left). The bulk modulus is the curvature at the minimum (right).

#### Error bars

The first-order calculation was repeated with a supercell of 600 atoms, a mesh of 10×8×4 and strains of ±1.0%. Its lowest mode is 0.01i THz. At 300 K the two runs give the following.

| Run | α along a (10⁻⁶/K) | along b | along c | α volume | γ = αBV/Cv | Static B (GPa) | Cp (J/(K mol of atoms)) | Entropy (J/(K mol of atoms)) |
| --- | --- | --- | --- | --- | --- | --- | --- | --- |
| Main | 28.25 | 14.63 | 45.20 | 87.40 | 0.86 | 13.44 | 24.78 | 44.03 |
| Repeated | 30.06 | 13.88 | 44.19 | 86.42 | 0.85 | 13.39 | 24.76 | 44.04 |

The route over volume ends at 200 K, so the two theories' difference there is carried to 300 K in proportion to the temperature.

| Value | Source | Arithmetic | Change |
| --- | --- | --- | --- |
| Volume expansion, first order (10⁻⁶/K) | supercell, mesh and strain | 86.42 − 87.40 | −0.98 |
| Volume expansion, first order (10⁻⁶/K) | the two theories | (91.25 − 85.96) × 300/200 | 7.94 |
| Grüneisen parameter, αBV/Cv | supercell, mesh and strain | 0.85 − 0.86 | −0.01 |
| Grüneisen parameter, αBV/Cv | the two theories | 7.94 × 0.0099, which is BV/Cv in 10⁶ K | 0.08 |
| Cp (J/(K mol of atoms)) | supercell, mesh and strain | 24.76 − 24.78 | −0.02 |
| Cp (J/(K mol of atoms)) | the expansion's bar | 2 × 8.00/87.40 × 0.61, which is Cp − Cv | 0.11 |
| Vibrational entropy (J/(K mol of atoms)) | supercell, mesh and strain | 44.04 − 44.03 | 0.01 |
| Static bulk modulus (GPa) | supercell, mesh and strain | 13.39 − 13.44 | −0.05 |

A value's bar is the root of the sum of the squares of its changes, and at least one in the last place that is printed.

### The polymorph's values

| At 300 K | Value | Error bar | The bar covers |
| --- | --- | --- | --- |
| Volume expansion, first order (10⁻⁶/K) | 87.4 | ±8.0 | supercell, mesh and strain; the two theories |
| Grüneisen parameter, αBV/Cv | 0.86 | ±0.08 | supercell, mesh and strain; the two theories |
| Cp (J/(K mol of atoms)) | 24.78 | ±0.11 | supercell, mesh and strain; the expansion's bar |
| Vibrational entropy (J/(K mol of atoms)) | 44.03 | ±0.01 | supercell, mesh and strain |
| Static bulk modulus (GPa) | 13.4 | ±0.1 | supercell, mesh and strain |
| Cp (J/(g K)) | 0.272 | ±0.001 | supercell, mesh and strain; the expansion's bar |
| Debye temperature of the hot limit, from the mean square frequency (K) | 241 | not calculated | nothing |

The linear expansion of S354 at 300 K, to first order and in 10⁻⁶/K, is:

| Run | Along a | Along b | Along c | Least principal value | Middle | Greatest |
| --- | --- | --- | --- | --- | --- | --- |
| Main | 28.2 | 14.6 | 45.2 | 11.8 | 27.8 | 47.9 |
| Repeated with other settings | 30.1 | 13.9 | 44.2 | 10.0 | 29.8 | 46.6 |

As a test, six supercells were drawn from the harmonic phonons' own distribution of displacements, with zero-point motion. This is the rms force that the harmonic constants miss in them, as a share of the whole, at the first of 100, 300 and 600 K where it passes 40%. The test's supercell is smaller than the phonons', and has harmonic constants of its own. A large share need not shift an element's mean frequency much.

| T (K) | All atoms of S354 | Sc | Br | Sn | Gd | Ho |
| --- | --- | --- | --- | --- | --- | --- |
| 600 | 57% | 39% | 56% | 69% | 47% | 67% |

No bar covers anharmonicity beyond the quasi-harmonic level or the functional's error. The potential has no spins, so magnetic order, its heat capacity and its coupling to the lattice are left out. In S354 57% of the rms force at 600 K isn't harmonic, so its values at that temperature and above are rough. No separate long-range electric term is added to the phonons, so the splitting of longitudinal from transverse optical modes is missing at Γ and rough near it. Values above room temperature assume that the phase survives.

## Thermal conductivity of the lattice of polymorph S354

The phonons here are calculated in the learned interatomic potential that was used for the structure search.

Phonons carry heat in two ways. Each mode travels as a particle until it is scattered, which gives κ = Σ c·v·v·τ/V from its heat capacity c, group velocity v and lifetime τ. Where branches lie closer together than their widths, heat also passes between them like a wave. That second part, the coherence, comes from the terms of the Green–Kubo formula that join two different branches at one wave vector, each weighted by a Lorentzian of their difference in frequency with the sum of their widths. It is negligible in simple crystals, but its share grows with temperature, and it can dominate in large or soft cells. Both need the modes' widths, and so the cubic part of the energy.

### Polymorph S354

The structure (30 atoms in the primitive cell) is at rest in the potential, and its harmonic constants come from a supercell of 1380 atoms.

#### How anharmonic it is

Six supercells were drawn at each temperature from the harmonic phonons' own distribution of displacements, with zero-point motion and without modes under 0.3 THz. The measure is the rms of the force that the harmonic constants miss, over the rms of the whole force. The test's supercell is smaller than the phonons', and has harmonic constants of its own. Perturbation theory is taken here to be rough where that passes 0.4.

| T (K) | All atoms | Sc | Br | Sn | Gd | Ho |
| --- | --- | --- | --- | --- | --- | --- |
| 100 | 0.185 | 0.188 | 0.182 | 0.257 | 0.173 | 0.175 |
| 300 | 0.307 | 0.304 | 0.307 | 0.379 | 0.273 | 0.300 |
| 600 | 0.575 | 0.393 | 0.561 | 0.690 | 0.473 | 0.674 |

#### Third-order force constants

Each atom of the primitive cell was moved by ±0.03 Å along each axis, together with each atom within 6.75 Å of it, in a supercell of 150 atoms. That took 52,560 supercells. From the force F on a third atom, Φ = −[F(+,+) − F(+,−) − F(−,+) + F(−,−)]/(4h²), where h is the step. The constants were kept for the 35,898 ordered sets of three atoms, the first in the primitive cell, that all lie within that range of one another. They should not depend on the order of the three, and averaging over the orders changed them by 1.10%. They should also sum to zero over any one atom, since moving the whole crystal costs nothing. The cut-off breaks that rule slightly, and restoring it changed them by 1.35%.

#### Widths

A mode decays into two others, or merges with one, at a rate given by the golden rule, and its width is that rate over 2π. The sum runs over a mesh of 189 wave vectors, of which 95 are distinct, with tetrahedra for the conservation of energy. Natural isotopes add a width that doesn't depend on temperature. Widths here are full widths in THz, and a lifetime is τ = 1/(2π × width). These are the optical modes at Γ. The rule fails for a mode that is wider than its frequency, and overstates the isotopes' width in a flat branch. No separate long-range electric term is added to the phonons, so the splitting of longitudinal from transverse optical modes is missing at Γ and rough near it.

| Mode | THz | Width at 100 K | 300 K | 600 K | From isotopes | Lifetime at 300 K (ps) |
| --- | --- | --- | --- | --- | --- | --- |
| 4 | 0.66 | 0.0235 | 0.0735 | 0.1477 | 0.0000 | 2.16 |
| 5 | 0.71 | 0.0710 | 0.2201 | 0.4418 | 0.0000 | 0.723 |
| 6 | 0.74 | 0.0127 | 0.0409 | 0.0824 | 0.0000 | 3.89 |
| 7 | 0.82 | 0.0322 | 0.1020 | 0.2052 | 0.0000 | 1.56 |
| 8 | 1.16 | 0.0794 | 0.2466 | 0.4951 | 0.0002 | 0.645 |
| 9 | 1.23 | 0.0501 | 0.1567 | 0.3148 | 0.0001 | 1.01 |
| 10 | 1.32 | 0.0462 | 0.1451 | 0.2916 | 0.0003 | 1.09 |
| 11 | 1.36 | 0.0711 | 0.2207 | 0.4429 | 0.0004 | 0.720 |
| 12 | 1.48 | 0.0270 | 0.0863 | 0.1736 | 0.0003 | 1.84 |
| 13 | 1.58 | 0.0225 | 0.0720 | 0.1451 | 0.0005 | 2.19 |
| 14 | 1.60 | 0.0192 | 0.0637 | 0.1288 | 0.0003 | 2.49 |
| 15 | 1.63 | 0.0203 | 0.0670 | 0.1353 | 0.0003 | 2.37 |
| 16 | 1.67 | 0.0308 | 0.0978 | 0.1967 | 0.0004 | 1.62 |
| 17 | 1.69 | 0.0321 | 0.1027 | 0.2068 | 0.0002 | 1.55 |
| 18 | 1.73 | 0.0318 | 0.1018 | 0.2049 | 0.0009 | 1.55 |
| 19 | 1.76 | 0.0487 | 0.1547 | 0.3112 | 0.0003 | 1.03 |
| 20 | 1.87 | 0.0453 | 0.1433 | 0.2881 | 0.0014 | 1.10 |
| 21 | 1.93 | 0.0415 | 0.1297 | 0.2606 | 0.0005 | 1.22 |
| 22 | 1.98 | 0.0316 | 0.1015 | 0.2045 | 0.0008 | 1.55 |
| 23 | 2.01 | 0.0812 | 0.2529 | 0.5077 | 0.0004 | 0.628 |
| 24 | 2.08 | 0.0674 | 0.2067 | 0.4144 | 0.0006 | 0.768 |
| 25 | 2.12 | 0.0292 | 0.0930 | 0.1872 | 0.0006 | 1.70 |
| 26 | 2.18 | 0.0977 | 0.2997 | 0.6009 | 0.0006 | 0.530 |
| 27 | 2.30 | 0.0447 | 0.1399 | 0.2811 | 0.0005 | 1.13 |
| 28 | 2.37 | 0.0364 | 0.1175 | 0.2369 | 0.0004 | 1.35 |
| 29 | 2.45 | 0.0314 | 0.1031 | 0.2081 | 0.0004 | 1.54 |
| 30 | 2.49 | 0.0259 | 0.0860 | 0.1739 | 0.0023 | 1.80 |
| 31 | 2.52 | 0.0382 | 0.1243 | 0.2506 | 0.0006 | 1.27 |
| 32 | 2.60 | 0.0726 | 0.2281 | 0.4585 | 0.0009 | 0.695 |
| 33 | 2.61 | 0.0532 | 0.1670 | 0.3356 | 0.0015 | 0.945 |
| 34 | 2.71 | 0.0287 | 0.0928 | 0.1872 | 0.0012 | 1.69 |
| 35 | 2.77 | 0.0516 | 0.1675 | 0.3379 | 0.0014 | 0.942 |
| 36 | 2.84 | 0.0371 | 0.1198 | 0.2416 | 0.0003 | 1.33 |
| 37 | 2.87 | 0.0601 | 0.1926 | 0.3882 | 0.0008 | 0.823 |
| 38 | 2.95 | 0.0458 | 0.1466 | 0.2954 | 0.0005 | 1.08 |
| 39 | 3.03 | 0.0536 | 0.1684 | 0.3388 | 0.0011 | 0.939 |
| 40 | 3.08 | 0.0394 | 0.1256 | 0.2532 | 0.0014 | 1.25 |
| 41 | 3.11 | 0.0318 | 0.1015 | 0.2044 | 0.0008 | 1.56 |
| 42 | 3.14 | 0.0420 | 0.1331 | 0.2679 | 0.0007 | 1.19 |
| 43 | 3.20 | 0.0419 | 0.1301 | 0.2613 | 0.0009 | 1.22 |
| 44 | 3.22 | 0.0557 | 0.1722 | 0.3459 | 0.0011 | 0.918 |
| 45 | 3.30 | 0.0396 | 0.1230 | 0.2471 | 0.0022 | 1.27 |
| 46 | 3.36 | 0.0506 | 0.1547 | 0.3101 | 0.0010 | 1.02 |
| 47 | 3.41 | 0.0404 | 0.1281 | 0.2577 | 0.0009 | 1.23 |
| 48 | 3.43 | 0.0329 | 0.1037 | 0.2086 | 0.0012 | 1.52 |
| 49 | 3.51 | 0.0362 | 0.1126 | 0.2263 | 0.0025 | 1.38 |
| 50 | 3.55 | 0.0435 | 0.1371 | 0.2758 | 0.0012 | 1.15 |
| 51 | 3.57 | 0.0462 | 0.1433 | 0.2880 | 0.0009 | 1.10 |
| 52 | 3.63 | 0.0388 | 0.1181 | 0.2368 | 0.0016 | 1.33 |
| 53 | 3.65 | 0.0800 | 0.2363 | 0.4721 | 0.0013 | 0.670 |
| 54 | 3.72 | 0.0307 | 0.0952 | 0.1913 | 0.0026 | 1.63 |
| 55 | 3.79 | 0.0516 | 0.1574 | 0.3158 | 0.0003 | 1.01 |
| 56 | 3.85 | 0.0418 | 0.1276 | 0.2559 | 0.0013 | 1.23 |
| 57 | 3.90 | 0.0474 | 0.1436 | 0.2879 | 0.0014 | 1.10 |
| 58 | 3.96 | 0.0488 | 0.1491 | 0.2993 | 0.0027 | 1.05 |
| 59 | 3.99 | 0.0518 | 0.1551 | 0.3105 | 0.0030 | 1.01 |
| 60 | 4.01 | 0.0562 | 0.1698 | 0.3403 | 0.0020 | 0.926 |
| 61 | 4.08 | 0.0400 | 0.1201 | 0.2405 | 0.0012 | 1.31 |
| 62 | 4.12 | 0.0444 | 0.1319 | 0.2637 | 0.0032 | 1.18 |
| 63 | 4.14 | 0.0422 | 0.1251 | 0.2501 | 0.0023 | 1.25 |
| 64 | 4.19 | 0.0472 | 0.1398 | 0.2796 | 0.0052 | 1.10 |
| 65 | 4.21 | 0.0422 | 0.1267 | 0.2537 | 0.0017 | 1.24 |
| 66 | 4.24 | 0.0402 | 0.1182 | 0.2361 | 0.0041 | 1.30 |
| 67 | 4.28 | 0.0476 | 0.1418 | 0.2838 | 0.0055 | 1.08 |
| 68 | 4.30 | 0.0451 | 0.1337 | 0.2673 | 0.0013 | 1.18 |
| 69 | 4.37 | 0.0451 | 0.1316 | 0.2626 | 0.0015 | 1.20 |
| 70 | 4.43 | 0.0569 | 0.1739 | 0.3492 | 0.0024 | 0.903 |
| 71 | 4.51 | 0.0670 | 0.1984 | 0.3970 | 0.0008 | 0.799 |
| 72 | 4.65 | 0.0707 | 0.2030 | 0.4045 | 0.0032 | 0.772 |
| 73 | 4.69 | 0.0683 | 0.1996 | 0.3985 | 0.0039 | 0.782 |
| 74 | 4.93 | 0.0584 | 0.1697 | 0.3386 | 0.0040 | 0.917 |
| 75 | 4.96 | 0.0702 | 0.1983 | 0.3945 | 0.0056 | 0.780 |
| 76 | 4.96 | 0.0961 | 0.2731 | 0.5437 | 0.0061 | 0.570 |
| 77 | 5.02 | 0.0797 | 0.2226 | 0.4421 | 0.0035 | 0.704 |
| 78 | 5.18 | 0.1056 | 0.2934 | 0.5824 | 0.0023 | 0.538 |
| 79 | 5.24 | 0.0560 | 0.1544 | 0.3063 | 0.0037 | 1.01 |
| 80 | 5.35 | 0.0417 | 0.1149 | 0.2279 | 0.0058 | 1.32 |
| 81 | 5.40 | 0.0572 | 0.1601 | 0.3182 | 0.0026 | 0.978 |
| 82 | 5.42 | 0.0621 | 0.1725 | 0.3424 | 0.0030 | 0.907 |
| 83 | 5.51 | 0.0775 | 0.2153 | 0.4275 | 0.0194 | 0.678 |
| 84 | 5.56 | 0.0780 | 0.2170 | 0.4309 | 0.0056 | 0.715 |
| 85 | 7.50 | 0.1054 | 0.2729 | 0.5374 | 0.0013 | 0.580 |
| 86 | 7.59 | 0.0940 | 0.2458 | 0.4846 | 0.0008 | 0.645 |
| 87 | 7.65 | 0.1139 | 0.3075 | 0.6086 | 0.0003 | 0.517 |
| 88 | 7.86 | 0.0839 | 0.2125 | 0.4173 | 0.0004 | 0.748 |
| 89 | 8.41 | 0.1346 | 0.3529 | 0.6952 | 0.0014 | 0.449 |
| 90 | 8.64 | 0.0959 | 0.2424 | 0.4754 | 0.0009 | 0.654 |

Over the whole mesh at 300 K, with the branches numbered by frequency and the means weighted by heat capacity:

| Branch | Mean THz | Heat capacity (kJ/(m³ K)) | Mean speed (km/s) | Mean width (THz) | Particle conductivity (mW/(m K)) |
| --- | --- | --- | --- | --- | --- |
| 1 | 0.54 | 15.5 | 0.772 | 0.0567 | 37.5 |
| 2 | 0.64 | 15.5 | 0.756 | 0.0641 | 27.1 |
| 3 | 0.76 | 15.5 | 0.806 | 0.1083 | 13.1 |
| 4 | 0.85 | 15.6 | 0.669 | 0.1004 | 7.1 |
| 5 | 0.93 | 15.6 | 0.555 | 0.0784 | 4.7 |
| 6 | 1.03 | 15.5 | 0.475 | 0.0858 | 4.1 |
| 7 | 1.10 | 15.5 | 0.570 | 0.0959 | 5.5 |
| 8 | 1.19 | 15.5 | 0.327 | 0.1336 | 0.9 |
| 9 | 1.27 | 15.5 | 0.267 | 0.1294 | 0.8 |
| 10 | 1.34 | 15.5 | 0.287 | 0.1269 | 1.0 |
| 11 | 1.40 | 15.5 | 0.282 | 0.1295 | 0.9 |
| 12 | 1.48 | 15.5 | 0.293 | 0.1168 | 1.0 |
| 13 | 1.53 | 15.5 | 0.251 | 0.1123 | 0.7 |
| 14 | 1.57 | 15.5 | 0.278 | 0.0952 | 0.8 |
| 15 | 1.62 | 15.5 | 0.271 | 0.0979 | 0.8 |
| 16 | 1.68 | 15.5 | 0.211 | 0.0940 | 0.5 |
| 17 | 1.73 | 15.5 | 0.181 | 0.1114 | 0.3 |
| 18 | 1.79 | 15.5 | 0.183 | 0.1143 | 0.3 |
| 19 | 1.85 | 15.5 | 0.356 | 0.1322 | 1.0 |
| 20 | 1.89 | 15.5 | 0.323 | 0.1255 | 1.3 |
| 21 | 1.94 | 15.5 | 0.314 | 0.1267 | 0.9 |
| 22 | 2.00 | 15.4 | 0.285 | 0.1597 | 0.6 |
| 23 | 2.05 | 15.4 | 0.317 | 0.1716 | 0.8 |
| 24 | 2.11 | 15.4 | 0.296 | 0.1897 | 0.5 |
| 25 | 2.16 | 15.4 | 0.360 | 0.1625 | 0.9 |
| 26 | 2.22 | 15.4 | 0.361 | 0.1536 | 0.9 |
| 27 | 2.28 | 15.4 | 0.317 | 0.1402 | 0.7 |
| 28 | 2.34 | 15.4 | 0.262 | 0.1439 | 0.5 |
| 29 | 2.43 | 15.4 | 0.342 | 0.1330 | 1.5 |
| 30 | 2.49 | 15.4 | 0.200 | 0.1333 | 0.3 |
| 31 | 2.53 | 15.4 | 0.170 | 0.1339 | 0.2 |
| 32 | 2.59 | 15.4 | 0.267 | 0.1218 | 0.6 |
| 33 | 2.63 | 15.4 | 0.176 | 0.1431 | 0.2 |
| 34 | 2.68 | 15.3 | 0.258 | 0.1336 | 0.7 |
| 35 | 2.75 | 15.3 | 0.239 | 0.1390 | 0.6 |
| 36 | 2.80 | 15.3 | 0.235 | 0.1431 | 0.5 |
| 37 | 2.85 | 15.3 | 0.278 | 0.1492 | 0.6 |
| 38 | 2.90 | 15.3 | 0.290 | 0.1357 | 0.7 |
| 39 | 2.97 | 15.3 | 0.211 | 0.1294 | 0.4 |
| 40 | 3.03 | 15.3 | 0.239 | 0.1303 | 0.4 |
| 41 | 3.07 | 15.3 | 0.197 | 0.1316 | 0.3 |
| 42 | 3.12 | 15.3 | 0.218 | 0.1421 | 0.3 |
| 43 | 3.19 | 15.2 | 0.248 | 0.1332 | 0.5 |
| 44 | 3.24 | 15.2 | 0.167 | 0.1390 | 0.2 |
| 45 | 3.29 | 15.2 | 0.199 | 0.1305 | 0.3 |
| 46 | 3.36 | 15.2 | 0.177 | 0.1498 | 0.2 |
| 47 | 3.43 | 15.2 | 0.282 | 0.1314 | 0.7 |
| 48 | 3.50 | 15.2 | 0.317 | 0.1276 | 0.9 |
| 49 | 3.55 | 15.2 | 0.263 | 0.1380 | 0.5 |
| 50 | 3.60 | 15.2 | 0.283 | 0.1480 | 0.6 |
| 51 | 3.64 | 15.1 | 0.241 | 0.1527 | 0.4 |
| 52 | 3.68 | 15.1 | 0.265 | 0.1596 | 0.5 |
| 53 | 3.72 | 15.1 | 0.240 | 0.1597 | 0.4 |
| 54 | 3.76 | 15.1 | 0.237 | 0.1435 | 0.4 |
| 55 | 3.83 | 15.1 | 0.193 | 0.1594 | 0.2 |
| 56 | 3.90 | 15.1 | 0.210 | 0.1420 | 0.3 |
| 57 | 3.94 | 15.1 | 0.155 | 0.1543 | 0.2 |
| 58 | 3.98 | 15.1 | 0.158 | 0.1542 | 0.2 |
| 59 | 4.02 | 15.1 | 0.158 | 0.1684 | 0.2 |
| 60 | 4.06 | 15.0 | 0.166 | 0.1495 | 0.2 |
| 61 | 4.11 | 15.0 | 0.159 | 0.1463 | 0.2 |
| 62 | 4.15 | 15.0 | 0.187 | 0.1376 | 0.3 |
| 63 | 4.18 | 15.0 | 0.198 | 0.1489 | 0.3 |
| 64 | 4.21 | 15.0 | 0.156 | 0.1381 | 0.2 |
| 65 | 4.24 | 15.0 | 0.244 | 0.1419 | 0.5 |
| 66 | 4.28 | 15.0 | 0.196 | 0.1415 | 0.3 |
| 67 | 4.34 | 15.0 | 0.238 | 0.1530 | 0.4 |
| 68 | 4.39 | 15.0 | 0.280 | 0.1494 | 0.6 |
| 69 | 4.46 | 14.9 | 0.332 | 0.1594 | 0.9 |
| 70 | 4.52 | 14.9 | 0.430 | 0.1650 | 1.8 |
| 71 | 4.62 | 14.9 | 0.446 | 0.1661 | 1.4 |
| 72 | 4.69 | 14.9 | 0.338 | 0.1752 | 0.8 |
| 73 | 4.75 | 14.9 | 0.354 | 0.1851 | 0.8 |
| 74 | 4.83 | 14.8 | 0.298 | 0.1973 | 0.4 |
| 75 | 4.95 | 14.8 | 0.155 | 0.2056 | 0.1 |
| 76 | 4.99 | 14.8 | 0.215 | 0.2193 | 0.2 |
| 77 | 5.03 | 14.8 | 0.240 | 0.2215 | 0.3 |
| 78 | 5.15 | 14.7 | 0.152 | 0.2214 | 0.1 |
| 79 | 5.26 | 14.7 | 0.324 | 0.1764 | 0.6 |
| 80 | 5.32 | 14.7 | 0.317 | 0.1749 | 0.7 |
| 81 | 5.41 | 14.6 | 0.386 | 0.1700 | 1.0 |
| 82 | 5.48 | 14.6 | 0.236 | 0.1811 | 0.3 |
| 83 | 5.53 | 14.6 | 0.193 | 0.2013 | 0.3 |
| 84 | 5.62 | 14.6 | 0.349 | 0.1830 | 0.9 |
| 85 | 7.53 | 13.8 | 0.227 | 0.2743 | 0.2 |
| 86 | 7.63 | 13.8 | 0.268 | 0.2625 | 0.3 |
| 87 | 7.73 | 13.7 | 0.261 | 0.2689 | 0.2 |
| 88 | 7.89 | 13.7 | 0.322 | 0.2703 | 0.4 |
| 89 | 8.48 | 13.4 | 0.334 | 0.3597 | 0.3 |
| 90 | 8.68 | 13.3 | 0.478 | 0.2885 | 0.8 |

The heat capacity comes to 1.36 MJ/(m³ K), and the last column to 0.145 W/(m K). The mean mode moves at 0.29 km/s and has a width of 0.15 THz, against a mean spacing between branches of 8.93/90 = 0.099 THz. Weighted by the particle conductivity, the median speed is 1.01 km/s, the median lifetime 3.5 ps and the median mean free path 3.7 nm.

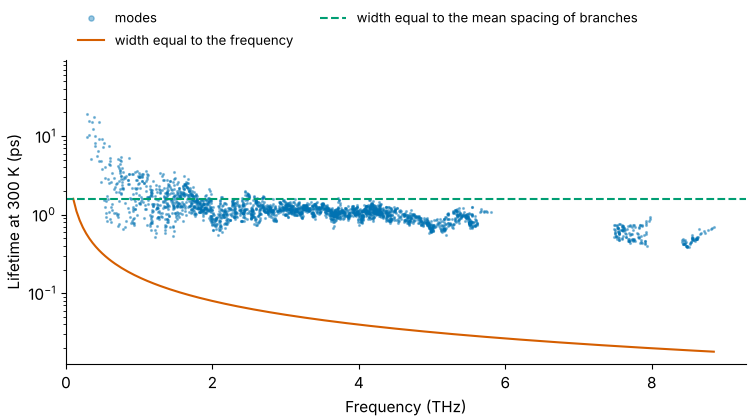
The lifetimes at 300 K of 2,500 modes of S354, picked at random from the mesh's distinct wave vectors. Modes below the dashed line overlap their neighbours, as do some above it where branches crowd. Below the solid line a mode would hardly oscillate, and none of those drawn lies there.

#### The conductivity

Conductivities are in W/(m K). x, y and z are the Cartesian axes in which the conventional cell's unit vectors are a = (1.000, −0.001, 0.000), b = (0.295, 0.955, 0.000), c = (0.168, 0.076, 0.983).

| T (K) | xx | yy | zz | yz | xz | xy | Mean as particles | Mean between branches | Mean in total | Width ÷ frequency, capped at 100%, mean by heat capacity |
| --- | --- | --- | --- | --- | --- | --- | --- | --- | --- | --- |
| 50 | 0.648 | 1.645 | 0.447 | 0.017 | −0.030 | 0.172 | 0.851 | 0.062 | 0.913 | 0.9% |
| 100 | 0.352 | 1.001 | 0.326 | 0.007 | −0.011 | 0.146 | 0.424 | 0.135 | 0.559 | 1.8% |
| 150 | 0.269 | 0.800 | 0.301 | 0.004 | −0.006 | 0.132 | 0.286 | 0.170 | 0.457 | 2.7% |
| 200 | 0.230 | 0.697 | 0.292 | 0.003 | −0.003 | 0.123 | 0.216 | 0.190 | 0.406 | 3.6% |
| 300 | 0.192 | 0.587 | 0.287 | 0.001 | −0.002 | 0.110 | 0.145 | 0.210 | 0.355 | 5.3% |
| 400 | 0.175 | 0.527 | 0.286 | 0.001 | −0.001 | 0.102 | 0.109 | 0.220 | 0.329 | 7.1% |
| 500 | 0.167 | 0.488 | 0.286 | 0.001 | −0.001 | 0.095 | 0.087 | 0.226 | 0.314 | 8.9% |
| 600 | 0.162 | 0.460 | 0.286 | 0.000 | −0.001 | 0.090 | 0.073 | 0.230 | 0.303 | 10.6% |
| 750 | 0.160 | 0.430 | 0.286 | 0.001 | −0.001 | 0.083 | 0.058 | 0.234 | 0.292 | 13.3% |
| 900 | 0.160 | 0.409 | 0.286 | 0.001 | −0.001 | 0.077 | 0.049 | 0.236 | 0.285 | 15.9% |

At 300 K the principal values are 0.163, 0.287 and 0.615, and the terms between branches give 59% of the mean. From 300 to 600 K the mean goes as T to the power −0.23, where particles with a classical heat capacity would give −1. The value at 50 K hangs on few modes, and is the least sure.

With the heat capacity C, the mean conductivity gives the diffusivity κ/C, which sets how fast a change of temperature spreads, and the effusivity √(κC), which sets how much heat a surface takes up.

| T (K) | κ (W/(m K)) | C (MJ/(m³ K)) | Diffusivity (mm²/s) | Effusivity (W √s/(m² K)) |
| --- | --- | --- | --- | --- |
| 100 | 0.559 | 1.10 | 0.509 | 780 |
| 300 | 0.355 | 1.36 | 0.261 | 690 |
| 600 | 0.303 | 1.39 | 0.218 | 650 |

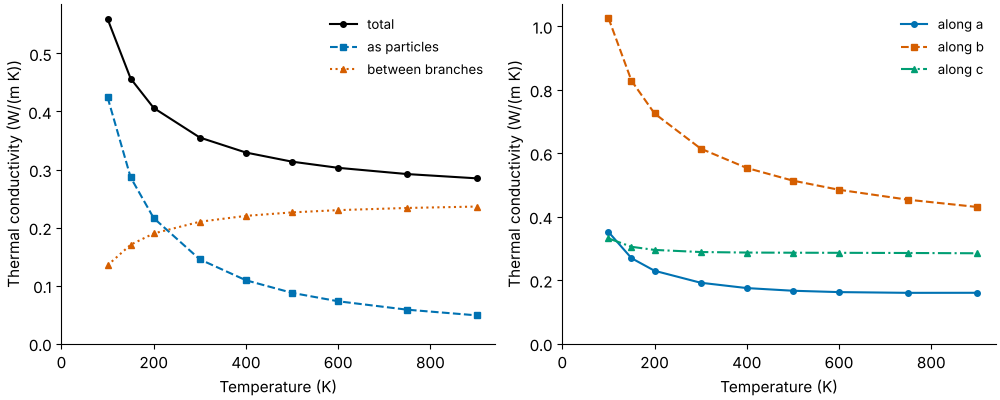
The lattice's thermal conductivity of S354, from the first run (on a mesh, with Lorentzian lines), as the mean over directions with its two parts (left), and in total along the conventional cell's axes (right).

#### Which phonons carry it

| Frequency (THz) | Particle conductivity at 300 K (mW/(m K)) |
| --- | --- |
| 0.00 to 0.45 | 45.4 |
| 0.45 to 0.89 | 40.8 |
| 0.89 to 1.34 | 14.8 |
| 1.34 to 1.78 | 5.7 |
| 1.78 to 2.23 | 6.6 |
| 2.23 to 2.68 | 4.7 |
| 2.68 to 3.12 | 4.5 |
| 3.12 to 3.57 | 3.4 |
| 3.57 to 4.01 | 3.3 |
| 4.01 to 4.46 | 3.6 |
| 4.46 to 4.91 | 5.6 |
| 4.91 to 5.35 | 2.3 |
| 5.35 to 5.80 | 2.1 |
| 5.80 to 6.24 | 0.0 |
| 6.24 to 6.69 | 0.0 |
| 6.69 to 7.14 | 0.0 |
| 7.14 to 7.58 | 0.2 |
| 7.58 to 8.03 | 0.8 |
| 8.03 to 8.48 | 0.1 |
| 8.48 to 8.92 | 0.9 |

| Mean free path up to (nm) | Share of the particle conductivity |
| --- | --- |
| 0.12 | 0.5% |
| 0.24 | 3.5% |
| 0.48 | 14.0% |
| 0.96 | 29.0% |
| 1.9 | 39.2% |
| 3.9 | 51.3% |
| 7.7 | 63.0% |
| 15 | 73.4% |
| 31 | 86.5% |
| 62 | 93.9% |

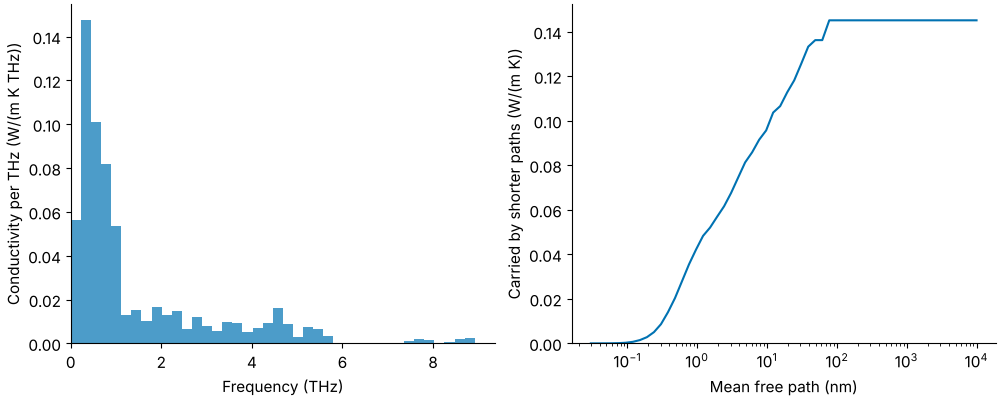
Which phonons of S354 carry the particle part of the conductivity at 300 K, by frequency (left) and accumulated over mean free path (right). Half of it comes from under 0.7 THz, and half from paths shorter than 3.7 nm.

Walls a distance L apart add a rate of about v/L to each mode. This is the mean conductivity with them, taking the terms between branches as unchanged, beside that of an isotopically pure crystal.

| T (K) | Large crystal | L = 10 nm | L = 30 nm | L = 100 nm | L = 1,000 nm | No isotopes |
| --- | --- | --- | --- | --- | --- | --- |
| 100 | 0.559 | 0.327 | 0.399 | 0.470 | 0.544 | 0.563 |
| 300 | 0.355 | 0.304 | 0.325 | 0.342 | 0.353 | 0.356 |
| 600 | 0.303 | 0.285 | 0.293 | 0.299 | 0.302 | 0.303 |

#### Convergence

At 300 K, as means over directions in W/(m K):

| Run | Wave vectors | Range of the constants (Å) | As particles | Between branches | Total |
| --- | --- | --- | --- | --- | --- |
| Main | 189 | 6.75 | 0.145 | 0.210 | 0.355 |
| Coarser mesh | 84 | 6.75 | 0.126 | 0.213 | 0.339 |
| Coarser mesh and shorter range | 84 | 5.53 | 0.127 | 0.212 | 0.339 |

The runs' differences give an error bar on the mean at 300 K. Where the finer mesh gives more, what a mesh misses is taken to go as its spacing.

| Source | Arithmetic | Change (W/(m K)) |
| --- | --- | --- |
| Mesh, carried on to an endless one | (0.355 − 0.339)/(∛(189/84) − 1) | 0.052 |
| Range of the constants | 0.339 − 0.339 | 0.000 |

The root of the sum of their squares is 0.052 W/(m K).

A finite mesh misses the longest sound waves, and relaxation times treat collisions that keep the crystal momentum as if they resisted the flow. Both tend to make the value too low, and leaving out four-phonon scattering and defects makes it too high.

### The polymorph's values

At 300 K the mean is 0.36 ± 0.05 W/(m K). That bar is the mean's alone, and covers the mesh and the range of the third-order constants, but those constants weren't tested against DFT for S354. It doesn't cover the harmonic supercell's size, four-phonon scattering, the shift of frequencies with temperature or defects, which may matter more.

At 300 K S354 conducts 0.192, 0.614 and 0.289 W/(m K) along its conventional axes a, b and c. Half of its particle part comes from mean free paths under 3.7 nm, and grains of 30 nm would bring the mean down to 0.325 W/(m K).

The formula for the coherence counts beating within one layer, chain or molecular unit as flow, even where no force joins that unit to the next. So it can overstate the conductivity across weak bonds, and with it the mean, which the bar doesn't cover. The potential has no spins, so magnetic order, its heat capacity and its coupling to the lattice are left out. In S354 57% of the rms force at 600 K isn't harmonic, so its values at that temperature and above are rough. No separate long-range electric term is added to the phonons, so the splitting of longitudinal from transverse optical modes is missing at Γ and rough near it. The values are for a perfect crystal, and assume that the phase survives at each temperature.



Further known sources of error: the mesh of k-points or wave vectors.

## Powder patterns and thermal motion of polymorph S354

DFT here is VASP in r²SCAN+rVV10.

The phonons here are calculated in the learned interatomic potential that was used for the structure search.

A powder pattern is how a laboratory would recognise the phase. The lines' places follow from the cell by Bragg's law, λ = 2d sin θ, and their strengths from the structure factor F = Σ f·exp(−2π² g·U·g)·exp(2πi g·r), summed over the atoms. Here g is the reciprocal vector of length 1/d, r an atom's place, U its tensor of mean square displacements, and f its scattering strength. For X-rays f starts at the atomic number and falls with sin θ/λ, and for neutrons it's a fixed length, which doesn't grow with the atomic number. Both come from standard tables for neutral, natural atoms. The wavelength is set to λ = 1.5406 Å (copper Kα₁) throughout.

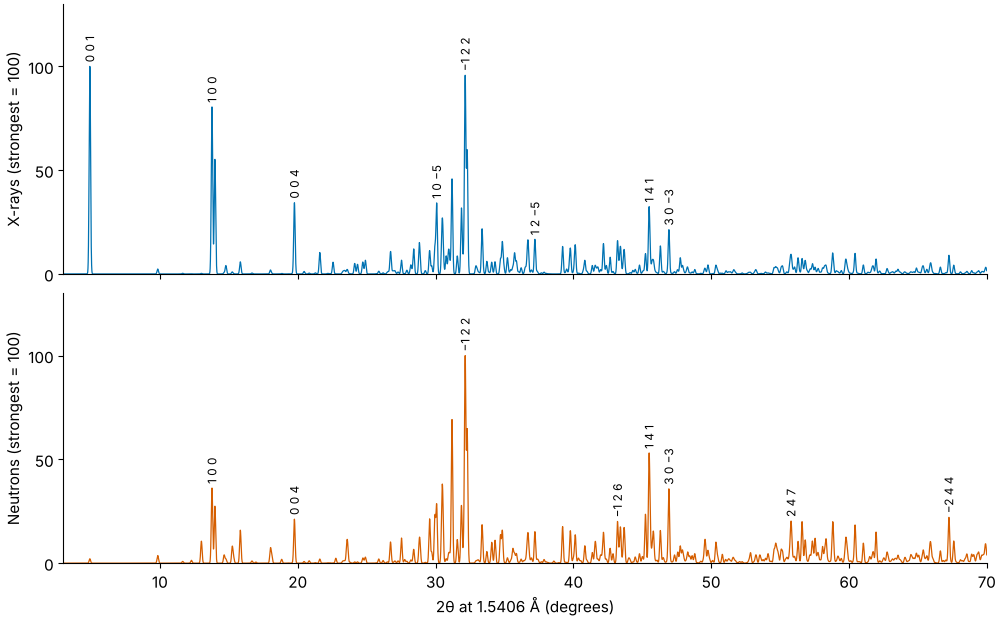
The calculated powder pattern of S354, for X-rays (top) and neutrons (bottom). Lines are given a full width of 0.12°, and some strong peaks are labelled, in the conventional cell of S354, by the reflection that adds the most at their top.

### Polymorph S354

DFT's static cell, in P1, has a = 6.727, b = 7.933 and c = 18.014 Å, with α = 83.0°, β = 80.4° and γ = 72.9°. The thermal strain comes from the learned potential's phonons in twelve strained cells. To first order it is the elastic compliance times Σ E·γ/V, where E is a mode's energy with its zero-point part, γ its Grüneisen tensor and V the volume. At 300 K that gives 0.87%, 0.46% and 1.38% along a, b and c. The cell then has a = 6.785, b = 7.970 and c = 18.263 Å, with α = 82.9°, β = 80.5° and γ = 72.8°, which is 2.7% larger in volume. The fractional coordinates are left as DFT's.

#### Thermal motion

An atom of mass m has U = Σ E·e·e*/(m·ω²), averaged over the mesh's wave vectors and summed over the branches, where E is a mode's energy with its zero-point part and e the atom's part of its eigenvector. These come from the learned potential's harmonic phonons, on a mesh of 12×10×4. A finite mesh misses a little of the longest waves' motion. At 300 K the distinct sites have the following, in Å², with B = 8π²U for the mean.

| Element and Wyckoff letter | x | y | z | Least U | Middle | Greatest | Mean U | B |
| --- | --- | --- | --- | --- | --- | --- | --- | --- |
| Sc a | 0.9763 | 0.8709 | 0.5912 | 0.0152 | 0.0165 | 0.0239 | 0.0185 | 1.46 |
| Sc a | 0.3355 | 0.2236 | 0.8758 | 0.0144 | 0.0155 | 0.0236 | 0.0178 | 1.41 |
| Br a | 0.4524 | 0.6509 | 0.0092 | 0.0150 | 0.0168 | 0.0212 | 0.0177 | 1.40 |
| Br a | 0.6084 | 0.9316 | 0.8314 | 0.0181 | 0.0246 | 0.0551 | 0.0326 | 2.57 |
| Br a | 0.8444 | 0.9226 | 0.4503 | 0.0145 | 0.0178 | 0.0196 | 0.0173 | 1.37 |
| Br a | 0.6718 | 0.1634 | 0.6168 | 0.0185 | 0.0268 | 0.0350 | 0.0268 | 2.11 |
| Br a | 0.8819 | 0.7685 | 0.1020 | 0.0147 | 0.0160 | 0.0220 | 0.0176 | 1.39 |
| Br a | 0.9339 | 0.4661 | 0.2682 | 0.0147 | 0.0164 | 0.0196 | 0.0169 | 1.33 |
| Br a | 0.0670 | 0.0369 | 0.9376 | 0.0161 | 0.0224 | 0.0238 | 0.0208 | 1.64 |
| Br a | 0.2475 | 0.0484 | 0.5159 | 0.0156 | 0.0167 | 0.0234 | 0.0186 | 1.47 |
| Br a | 0.1296 | 0.9054 | 0.7065 | 0.0163 | 0.0413 | 0.0697 | 0.0424 | 3.35 |
| Br a | 0.3741 | 0.6142 | 0.1965 | 0.0143 | 0.0149 | 0.0198 | 0.0163 | 1.29 |
| Br a | 0.4264 | 0.8053 | 0.3577 | 0.0157 | 0.0162 | 0.0211 | 0.0177 | 1.39 |
| Br a | 0.4689 | 0.1493 | 0.0161 | 0.0143 | 0.0178 | 0.0183 | 0.0168 | 1.33 |
| Br a | 0.6363 | 0.3828 | 0.8422 | 0.0180 | 0.0277 | 0.0364 | 0.0274 | 2.16 |
| Br a | 0.8623 | 0.4387 | 0.4566 | 0.0156 | 0.0176 | 0.0223 | 0.0185 | 1.46 |
| Br a | 0.7122 | 0.6852 | 0.6439 | 0.0193 | 0.0250 | 0.0486 | 0.0310 | 2.44 |
| Br a | 0.8818 | 0.2688 | 0.1082 | 0.0157 | 0.0164 | 0.0211 | 0.0177 | 1.40 |
| Br a | 0.9390 | 0.9548 | 0.2656 | 0.0135 | 0.0154 | 0.0199 | 0.0162 | 1.28 |
| Br a | 0.0632 | 0.4995 | 0.9479 | 0.0158 | 0.0177 | 0.0236 | 0.0190 | 1.50 |
| Br a | 0.2488 | 0.5814 | 0.5346 | 0.0170 | 0.0240 | 0.0396 | 0.0269 | 2.12 |
| Br a | 0.1847 | 0.3752 | 0.7575 | 0.0160 | 0.0407 | 0.0709 | 0.0425 | 3.36 |
| Br a | 0.3693 | 0.1265 | 0.2004 | 0.0134 | 0.0156 | 0.0191 | 0.0160 | 1.26 |
| Br a | 0.4272 | 0.3185 | 0.3640 | 0.0151 | 0.0165 | 0.0223 | 0.0180 | 1.42 |
| Sn a | 0.3262 | 0.7176 | 0.8533 | 0.0182 | 0.0235 | 0.0411 | 0.0276 | 2.18 |
| Sn a | 0.9916 | 0.3441 | 0.6142 | 0.0210 | 0.0255 | 0.0425 | 0.0297 | 2.34 |
| Gd a | 0.1147 | 0.1401 | 0.3621 | 0.0103 | 0.0135 | 0.0201 | 0.0146 | 1.16 |
| Gd a | 0.1963 | 0.9394 | 0.1038 | 0.0101 | 0.0153 | 0.0201 | 0.0152 | 1.20 |
| Ho a | 0.1895 | 0.4427 | 0.1035 | 0.0101 | 0.0148 | 0.0198 | 0.0149 | 1.18 |
| Ho a | 0.1166 | 0.6385 | 0.3602 | 0.0102 | 0.0194 | 0.0225 | 0.0174 | 1.37 |

| T (K) | Mean U of Sc | Mean U of Br | Mean U of Sn | Mean U of Gd | Mean U of Ho |
| --- | --- | --- | --- | --- | --- |
| 0 | 0.0025 | 0.0026 | 0.0025 | 0.0015 | 0.0015 |
| 100 | 0.0067 | 0.0079 | 0.0098 | 0.0052 | 0.0056 |
| 200 | 0.0123 | 0.0151 | 0.0192 | 0.0100 | 0.0108 |
| 300 | 0.0182 | 0.0225 | 0.0286 | 0.0149 | 0.0161 |
| 400 | 0.0241 | 0.0299 | 0.0381 | 0.0198 | 0.0215 |
| 600 | 0.0359 | 0.0447 | 0.0571 | 0.0297 | 0.0322 |
| 900 | 0.0537 | 0.0670 | 0.0855 | 0.0445 | 0.0482 |

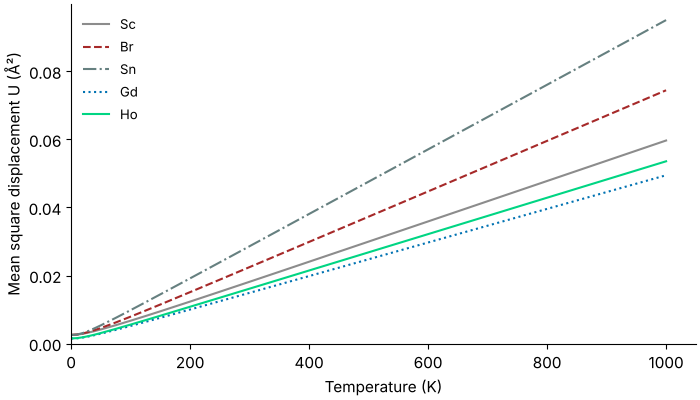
The harmonic mean square displacement along one direction in S354, averaged over directions and over each element's atoms. What remains at 0 K is zero-point motion.

#### The strongest X-ray line, worked through

For 0 0 1, d = 17.9567 Å, so 2θ = 4.92° and sin θ/λ = 0.0278 per Å. Each element's sum is over its atoms in the calculated cell of 30, and holds their phases and thermal factors.

| Element | f (electrons) | Sum, real part | Imaginary part |
| --- | --- | --- | --- |
| Sc | 20.71 | −0.130 | −1.245 |
| Br | 34.77 | 0.152 | 1.238 |
| Sn | 49.65 | −0.149 | −1.452 |
| Gd | 63.51 | 0.147 | 1.368 |
| Ho | 66.54 | 0.158 | 1.374 |

Adding f times each sum gives |F| = 124.4 electrons. The line's strength is |F|² times the number of equivalent reflections, 2, times the Lorentz and polarisation factor (1 + cos²2θ)/(sin²θ·cos θ) = 1083.8. Neutrons have the same form without the factor 1 + cos²2θ.

#### Lines

From 2θ = 3.1° to 70°, 369 distinct reflections reach 1% of the strongest for X-rays or for neutrons. These are the 150 strongest. Reflections that overlap are listed apart.

| h k l | d (Å) | 2θ (°) | Equivalents | X-ray F (electrons) | X-ray strength (strongest = 100) | Neutron F (fm) | Neutron strength (strongest = 100) |
| --- | --- | --- | --- | --- | --- | --- | --- |
| 0 0 1 | 17.9567 | 4.92 | 2 | 124.4 | 100.0 | 4.0 | 3.0 |
| 0 0 2 | 8.9783 | 9.84 | 2 | 38.5 | 2.4 | 10.7 | 5.3 |
| 0 1 −1 | 6.7991 | 13.01 | 2 | 17.4 | 0.3 | 23.9 | 15.2 |
| 1 0 0 | 6.4219 | 13.78 | 2 | 314.8 | 80.4 | 46.8 | 52.1 |
| 1 0 1 | 6.3238 | 13.99 | 2 | 264.9 | 55.2 | 41.4 | 39.5 |
| 0 1 2 | 6.0373 | 14.66 | 2 | 29.2 | 0.6 | 16.3 | 5.6 |
| 0 0 3 | 5.9856 | 14.79 | 2 | 75.7 | 4.0 | 11.6 | 2.8 |
| 1 1 1 | 5.8071 | 15.25 | 2 | 37.5 | 0.9 | 14.9 | 4.4 |
| 1 0 −1 | 5.8033 | 15.26 | 2 | 8.4 | 0.0 | 18.9 | 7.0 |
| 1 0 2 | 5.5931 | 15.83 | 2 | 92.9 | 5.3 | 33.9 | 20.8 |
| 1 0 −2 | 4.9183 | 18.02 | 2 | 63.1 | 1.9 | 26.5 | 9.9 |
| 0 1 3 | 4.8926 | 18.12 | 2 | 22.1 | 0.2 | 18.2 | 4.6 |
| 0 0 4 | 4.4892 | 19.76 | 2 | 295.8 | 33.9 | 49.5 | 28.7 |
| 1 0 −3 | 4.1103 | 21.60 | 2 | 179.0 | 10.3 | 17.0 | 2.8 |
| 1 0 4 | 3.9376 | 22.56 | 2 | 138.6 | 5.7 | 4.6 | 0.2 |
| 0 2 1 | 3.7736 | 23.56 | 2 | 70.9 | 1.4 | 34.4 | 9.9 |
| 1 2 0 | 3.7634 | 23.62 | 2 | 70.1 | 1.3 | 35.2 | 10.3 |
| 1 2 2 | 3.6846 | 24.13 | 2 | 140.7 | 5.1 | 10.5 | 0.9 |
| 0 2 −1 | 3.6541 | 24.34 | 2 | 135.8 | 4.6 | 10.5 | 0.9 |
| 0 2 2 | 3.5992 | 24.72 | 2 | 146.9 | 5.3 | 19.2 | 2.8 |
| 1 2 −1 | 3.5718 | 24.91 | 2 | 165.6 | 6.6 | 23.5 | 4.1 |
| 1 0 5 | 3.3321 | 26.73 | 2 | 204.8 | 8.6 | 40.8 | 10.9 |
| 2 0 1 | 3.2375 | 27.53 | 2 | 184.8 | 6.6 | 53.1 | 17.4 |
| 1 2 4 | 3.1385 | 28.41 | 2 | 245.9 | 11.0 | 39.8 | 9.2 |
| 0 2 −3 | 3.0954 | 28.82 | 2 | 274.1 | 13.2 | 46.4 | 12.2 |
| 2 0 −1 | 3.0893 | 28.88 | 2 | 138.1 | 3.3 | 39.8 | 8.9 |
| 0 2 4 | 3.0186 | 29.57 | 2 | 259.6 | 11.2 | 75.3 | 30.6 |
| 2 0 3 | 3.0036 | 29.72 | 2 | 152.8 | 3.8 | 37.5 | 7.5 |
| 1 2 −3 | 2.9808 | 29.95 | 2 | 278.1 | 12.5 | 77.8 | 31.9 |
| 1 0 −5 | 2.9683 | 30.08 | 2 | 458.2 | 33.7 | 87.3 | 39.8 |
| 2 2 1 | 2.9319 | 30.46 | 2 | 327.2 | 16.7 | 83.0 | 35.2 |
| 1 −2 0 | 2.9260 | 30.53 | 2 | 320.3 | 15.9 | 78.6 | 31.4 |
| 2 2 2 | 2.9036 | 30.77 | 2 | 215.5 | 7.1 | 24.5 | 3.0 |
| 1 −2 1 | 2.8880 | 30.94 | 2 | 236.1 | 8.4 | 28.0 | 3.9 |
| 1 1 6 | 2.8790 | 31.04 | 2 | 162.6 | 4.0 | 30.6 | 4.6 |
| 1 0 6 | 2.8649 | 31.19 | 2 | 550.8 | 45.0 | 142.7 | 99.4 |
| 1 2 5 | 2.8312 | 31.58 | 2 | 209.6 | 6.3 | 53.0 | 13.4 |
| 2 2 3 | 2.8050 | 31.88 | 2 | 468.7 | 31.1 | 92.3 | 39.9 |
| 2 0 4 | 2.7965 | 31.98 | 2 | 169.6 | 4.0 | 7.3 | 0.2 |
| 0 2 −4 | 2.7906 | 32.05 | 2 | 176.4 | 4.4 | 48.6 | 11.0 |
| 1 −2 2 | 2.7822 | 32.15 | 2 | 469.4 | 30.6 | 94.5 | 41.2 |
| −1 2 2 | 2.7818 | 32.15 | 2 | 676.7 | 63.6 | 147.3 | 100.0 |
| 2 2 −1 | 2.7696 | 32.30 | 2 | 650.7 | 58.3 | 141.0 | 90.9 |
| 2 0 −3 | 2.6826 | 33.37 | 2 | 375.0 | 18.0 | 76.1 | 24.9 |
| 2 2 4 | 2.6557 | 33.72 | 2 | 219.8 | 6.1 | 43.7 | 8.1 |
| 1 −2 3 | 2.6290 | 34.08 | 2 | 186.6 | 4.3 | 35.7 | 5.3 |
| −1 2 3 | 2.6284 | 34.08 | 2 | 100.1 | 1.2 | 46.6 | 9.0 |
| 2 2 −2 | 2.6109 | 34.32 | 2 | 157.9 | 3.0 | 60.8 | 15.1 |
| 1 0 −6 | 2.5824 | 34.71 | 2 | 244.7 | 7.0 | 69.0 | 19.0 |
| 2 0 5 | 2.5726 | 34.85 | 2 | 358.4 | 15.0 | 74.8 | 22.3 |
| 1 2 6 | 2.5467 | 35.21 | 2 | 255.6 | 7.5 | 30.3 | 3.6 |
| 1 1 7 | 2.5201 | 35.60 | 2 | 128.3 | 1.8 | 36.6 | 5.1 |
| 1 −1 6 | 2.5178 | 35.63 | 2 | 116.6 | 1.5 | 36.8 | 5.2 |
| 0 2 −5 | 2.5106 | 35.74 | 2 | 298.2 | 9.8 | 40.3 | 6.2 |
| 1 0 7 | 2.5015 | 35.87 | 2 | 233.0 | 5.9 | 41.6 | 6.5 |
| −1 2 4 | 2.4510 | 36.64 | 2 | 149.7 | 2.3 | 38.5 | 5.4 |
| 0 2 6 | 2.4463 | 36.71 | 2 | 375.3 | 14.7 | 68.6 | 17.0 |
| 2 1 6 | 2.4413 | 36.79 | 2 | 101.3 | 1.1 | 37.2 | 5.0 |
| 1 2 −5 | 2.4146 | 37.21 | 2 | 404.4 | 16.5 | 77.9 | 21.4 |
| 1 2 7 | 2.2952 | 39.22 | 2 | 383.0 | 13.2 | 86.3 | 23.9 |
| 0 2 −6 | 2.2639 | 39.78 | 2 | 363.0 | 11.5 | 83.8 | 21.9 |
| 0 0 8 | 2.2446 | 40.14 | 2 | 378.8 | 12.3 | 77.7 | 18.5 |
| 0 2 7 | 2.2082 | 40.83 | 2 | 278.0 | 6.4 | 63.5 | 12.0 |
| 1 2 −6 | 2.1806 | 41.37 | 2 | 225.4 | 4.1 | 50.3 | 7.4 |
| 3 2 1 | 2.1712 | 41.56 | 2 | 118.0 | 1.1 | 44.4 | 5.7 |
| 2 −2 0 | 2.1685 | 41.61 | 2 | 151.1 | 1.8 | 51.5 | 7.6 |
| 2 0 7 | 2.1509 | 41.97 | 2 | 150.5 | 1.8 | 41.5 | 4.9 |
| −2 2 1 | 2.1413 | 42.17 | 2 | 264.6 | 5.4 | 56.3 | 8.9 |
| 3 2 0 | 2.1399 | 42.20 | 2 | 284.6 | 6.2 | 61.2 | 10.5 |
| 2 2 7 | 2.1173 | 42.67 | 2 | 327.9 | 8.0 | 60.0 | 9.9 |
| 3 0 −1 | 2.0926 | 43.20 | 2 | 141.9 | 1.5 | 44.1 | 5.2 |
| 1 −2 6 | 2.0925 | 43.20 | 2 | 321.9 | 7.5 | 61.6 | 10.2 |
| −1 2 6 | 2.0919 | 43.21 | 2 | 309.8 | 7.0 | 67.5 | 12.3 |
| −2 2 2 | 2.0862 | 43.34 | 2 | 227.4 | 3.7 | 39.3 | 4.1 |
| 3 2 4 | 2.0826 | 43.42 | 2 | 364.1 | 9.5 | 87.9 | 20.6 |
| 2 2 −5 | 2.0722 | 43.64 | 2 | 295.3 | 6.2 | 65.3 | 11.3 |
| 2 −2 3 | 2.0694 | 43.71 | 2 | 333.5 | 7.9 | 81.3 | 17.5 |
| 1 0 −8 | 2.0350 | 44.49 | 2 | 178.5 | 2.2 | 40.1 | 4.1 |
| 3 0 −2 | 2.0216 | 44.80 | 2 | 252.8 | 4.3 | 50.8 | 6.5 |
| 3 2 5 | 2.0036 | 45.22 | 2 | 240.8 | 3.8 | 73.5 | 13.4 |
| 0 2 8 | 2.0029 | 45.24 | 2 | 269.4 | 4.7 | 87.2 | 18.9 |
| 1 4 1 | 1.9922 | 45.49 | 2 | 692.6 | 31.0 | 169.5 | 70.8 |
| 2 −2 4 | 1.9887 | 45.58 | 2 | 283.5 | 5.2 | 85.0 | 17.7 |
| 1 4 2 | 1.9832 | 45.71 | 2 | 256.3 | 4.2 | 47.1 | 5.4 |
| 1 2 −7 | 1.9791 | 45.81 | 2 | 285.5 | 5.2 | 90.9 | 20.1 |
| 3 0 5 | 1.9588 | 46.31 | 2 | 459.3 | 13.1 | 95.5 | 21.8 |
| 3 3 3 | 1.9357 | 46.90 | 2 | 71.0 | 0.3 | 41.0 | 3.9 |
| 3 0 −3 | 1.9344 | 46.93 | 2 | 588.5 | 20.8 | 143.4 | 48.1 |
| −2 2 4 | 1.9185 | 47.34 | 2 | 131.2 | 1.0 | 49.4 | 5.6 |
| 3 2 −3 | 1.9090 | 47.59 | 2 | 112.4 | 0.7 | 46.8 | 5.0 |
| 2 4 2 | 1.9031 | 47.75 | 2 | 281.2 | 4.6 | 61.3 | 8.5 |
| 0 4 0 | 1.8972 | 47.91 | 2 | 236.7 | 3.2 | 49.4 | 5.5 |
| 2 4 3 | 1.8822 | 48.32 | 2 | 96.1 | 0.5 | 41.8 | 3.9 |
| 0 4 −1 | 1.8712 | 48.62 | 2 | 132.4 | 1.0 | 48.2 | 5.1 |
| 3 0 6 | 1.8644 | 48.81 | 2 | 196.1 | 2.1 | 54.0 | 6.4 |
| 3 0 −4 | 1.8381 | 49.55 | 2 | 166.1 | 1.5 | 69.8 | 10.4 |
| 1 4 5 | 1.8308 | 49.76 | 2 | 281.4 | 4.2 | 59.8 | 7.6 |
| 3 2 7 | 1.8113 | 50.34 | 2 | 62.0 | 0.2 | 52.7 | 5.8 |
| 1 4 −3 | 1.8113 | 50.34 | 2 | 269.3 | 3.7 | 60.0 | 7.5 |
| 2 −2 6 | 1.7955 | 50.81 | 2 | 70.1 | 0.2 | 54.4 | 6.0 |
| 1 2 10 | 1.7304 | 52.87 | 2 | 51.7 | 0.1 | 49.9 | 4.8 |
| 0 2 −9 | 1.7108 | 53.52 | 2 | 49.2 | 0.1 | 51.8 | 5.0 |
| 4 2 2 | 1.6807 | 54.56 | 2 | 243.8 | 2.5 | 68.2 | 8.5 |
| 3 −2 1 | 1.6774 | 54.67 | 2 | 237.1 | 2.4 | 68.9 | 8.6 |
| 0 4 6 | 1.6633 | 55.18 | 2 | 256.5 | 2.7 | 53.4 | 5.1 |
| 2 4 7 | 1.6464 | 55.79 | 2 | 333.5 | 4.5 | 108.8 | 20.8 |
| 2 4 −4 | 1.6452 | 55.84 | 2 | 301.5 | 3.7 | 67.9 | 8.1 |
| 2 2 −8 | 1.6332 | 56.28 | 2 | 277.6 | 3.1 | 47.3 | 3.9 |
| 0 0 11 | 1.6324 | 56.31 | 2 | 305.6 | 3.7 | 56.7 | 5.6 |
| 0 4 −5 | 1.6250 | 56.59 | 2 | 394.6 | 6.1 | 125.9 | 27.2 |
| 4 0 2 | 1.6187 | 56.83 | 2 | 333.0 | 4.3 | 88.9 | 13.5 |
| 4 0 3 | 1.6059 | 57.33 | 2 | 224.9 | 1.9 | 71.2 | 8.5 |
| 4 0 0 | 1.6055 | 57.34 | 2 | 224.0 | 1.9 | 52.4 | 4.6 |
| −1 4 4 | 1.6042 | 57.40 | 2 | 221.0 | 1.9 | 49.6 | 4.1 |
| 2 0 −9 | 1.6005 | 57.54 | 2 | 290.6 | 3.2 | 99.9 | 16.7 |
| 2 −2 8 | 1.5966 | 57.69 | 2 | 151.5 | 0.9 | 47.7 | 3.8 |
| 3 4 −2 | 1.5946 | 57.77 | 2 | 242.1 | 2.2 | 56.7 | 5.3 |
| 0 4 7 | 1.5869 | 58.08 | 2 | 261.1 | 2.5 | 81.7 | 11.0 |
| 3 4 6 | 1.5833 | 58.23 | 2 | 262.1 | 2.5 | 61.5 | 6.2 |
| 4 0 4 | 1.5809 | 58.32 | 2 | 266.9 | 2.6 | 70.6 | 8.2 |
| 4 0 −1 | 1.5803 | 58.35 | 2 | 141.0 | 0.7 | 53.5 | 4.7 |
| 2 4 8 | 1.5693 | 58.80 | 2 | 233.3 | 2.0 | 56.9 | 5.2 |
| 3 0 9 | 1.5691 | 58.80 | 2 | 384.1 | 5.3 | 79.9 | 10.3 |
| 4 2 6 | 1.5686 | 58.82 | 2 | 159.9 | 0.9 | 50.9 | 4.2 |
| 2 4 −5 | 1.5680 | 58.85 | 2 | 192.3 | 1.3 | 69.4 | 7.8 |
| 1 −4 4 | 1.5671 | 58.88 | 2 | 243.8 | 2.1 | 61.4 | 6.1 |
| 3 −2 5 | 1.5598 | 59.19 | 2 | 166.5 | 1.0 | 51.0 | 4.2 |
| 2 2 11 | 1.5462 | 59.76 | 2 | 405.2 | 5.7 | 89.3 | 12.6 |
| 3 0 −7 | 1.5441 | 59.85 | 2 | 269.3 | 2.5 | 69.5 | 7.6 |
| 1 −2 10 | 1.5306 | 60.43 | 2 | 398.4 | 5.4 | 91.0 | 12.8 |
| −1 2 10 | 1.5303 | 60.45 | 2 | 353.1 | 4.2 | 90.4 | 12.7 |
| 2 2 −9 | 1.5168 | 61.04 | 2 | 329.7 | 3.6 | 86.5 | 11.5 |
| 1 4 9 | 1.5008 | 61.76 | 2 | 293.4 | 2.8 | 66.6 | 6.7 |
| 0 0 12 | 1.4964 | 61.96 | 2 | 465.8 | 7.0 | 116.8 | 20.4 |
| 1 4 −7 | 1.4794 | 62.76 | 2 | 265.2 | 2.2 | 64.4 | 6.1 |
| 4 4 0 | 1.4419 | 64.58 | 2 | 140.4 | 0.6 | 51.8 | 3.8 |
| −2 2 9 | 1.4359 | 64.89 | 2 | 295.6 | 2.5 | 64.1 | 5.8 |
| 3 2 −8 | 1.4260 | 65.39 | 2 | 310.4 | 2.7 | 70.2 | 6.8 |
| 4 4 −1 | 1.4169 | 65.87 | 2 | 310.0 | 2.7 | 79.7 | 8.7 |
| 1 0 −12 | 1.4157 | 65.93 | 2 | 185.8 | 1.0 | 53.0 | 3.8 |
| 2 −2 10 | 1.4153 | 65.95 | 2 | 311.5 | 2.7 | 57.6 | 4.5 |
| 4 4 6 | 1.4025 | 66.63 | 2 | 341.3 | 3.2 | 77.3 | 8.1 |
| 2 −4 4 | 1.3911 | 67.25 | 2 | 352.1 | 3.3 | 85.5 | 9.7 |
| −2 4 4 | 1.3909 | 67.26 | 2 | 430.8 | 5.0 | 120.1 | 19.2 |
| 4 4 −2 | 1.3848 | 67.60 | 2 | 368.7 | 3.6 | 99.7 | 13.1 |
| 4 4 7 | 1.3676 | 68.56 | 2 | 204.1 | 1.1 | 62.3 | 5.0 |
| −2 2 10 | 1.3529 | 69.41 | 2 | 233.5 | 1.4 | 67.1 | 5.7 |
| 3 2 12 | 1.3452 | 69.87 | 2 | 206.6 | 1.1 | 59.5 | 4.5 |
| 2 2 13 | 1.3446 | 69.90 | 2 | 185.6 | 0.9 | 65.5 | 5.4 |
| 3 2 −9 | 1.3437 | 69.96 | 2 | 215.1 | 1.1 | 61.9 | 4.8 |

### Limits

As a test, six supercells were drawn from the harmonic phonons' own distribution of displacements, with zero-point motion. This is the rms force that the harmonic constants miss in them, as a share of the whole, at the first of 100, 300 and 600 K where it passes 40%. The test's supercell is smaller than the phonons', and has harmonic constants of its own. A large share need not shift an element's mean frequency much.

| T (K) | All atoms of S354 | Sc | Br | Sn | Gd | Ho |
| --- | --- | --- | --- | --- | --- | --- |
| 600 | 57% | 39% | 56% | 69% | 47% | 67% |

Texture, absorption, anomalous scattering and diffuse scattering are left out. The neutron pattern is the nuclei's alone, with no magnetic lines. Neutrons are strongly absorbed by natural Gd, and that absorption is left out. In S354 57% of the rms force at 600 K isn't harmonic, so its values at that temperature and above are rough. No separate long-range electric term is added to the phonons, so the splitting of longitudinal from transverse optical modes is missing at Γ and rough near it.

DFT did not finish relaxing S354, so its peaks' angles, and their shifts in the learned potential's cell, are for a cell that isn't at DFT's minimum.

## Local structure and the atoms' vibrations of polymorph S354

The phonons here are calculated in the learned interatomic potential that was used for the structure search.

Total scattering and X-ray absorption fine structure see distances between atoms, blurred by vibration. Neighbours tend to move together, so the blur is less than their separate motions would give. For two atoms joined by the unit vector d, the mean square relative displacement is σ² = d·U₁·d + d·U₂·d − 2⟨(d·u₁)(d·u₂)⟩, where U is an atom's own mean square displacement and the last term is summed over all the phonons with their phases.

### Polymorph S354

The phonons are the learned potential's, from a supercell of 1380 atoms and a mesh of 12×10×4 wave vectors. Distances are those of its static structure, with no thermal expansion.

#### Near contacts

Each row is a set of contacts that symmetry makes equal, in the first shell of its two elements. Two elements are listed if their shortest distance is within 1.25 times the larger of their nearest-neighbour distances. A shell ends at the widest gap in their distances that begins within 1.35 times the shortest. σ² is in Å². The last column is the share of the two atoms' separate motion at 300 K that their moving together removes.

| Pair | Length (Å) | In the primitive cell | σ² at 20 K | σ² at 100 K | σ² at 200 K | σ² at 300 K | σ² at 450 K | σ² at 600 K | Correlation |
| --- | --- | --- | --- | --- | --- | --- | --- | --- | --- |
| Sc–Br | 2.518 | 1 | 0.0023 | 0.0026 | 0.0036 | 0.0049 | 0.0069 | 0.0091 | 86% |
| Sc–Br | 2.530 | 1 | 0.0024 | 0.0027 | 0.0038 | 0.0052 | 0.0074 | 0.0097 | 86% |
| Sc–Br | 2.600 | 1 | 0.0026 | 0.0030 | 0.0043 | 0.0060 | 0.0086 | 0.0113 | 85% |
| Sc–Br | 2.607 | 1 | 0.0026 | 0.0031 | 0.0044 | 0.0061 | 0.0088 | 0.0115 | 84% |
| Sc–Br | 2.618 | 1 | 0.0027 | 0.0033 | 0.0050 | 0.0069 | 0.0100 | 0.0132 | 82% |
| Sc–Br | 2.620 | 1 | 0.0027 | 0.0032 | 0.0048 | 0.0066 | 0.0095 | 0.0125 | 82% |
| Sc–Br | 2.669 | 1 | 0.0029 | 0.0038 | 0.0058 | 0.0082 | 0.0119 | 0.0157 | 78% |
| Sc–Br | 2.678 | 1 | 0.0029 | 0.0036 | 0.0054 | 0.0076 | 0.0110 | 0.0145 | 78% |
| Sc–Br | 2.699 | 1 | 0.0029 | 0.0036 | 0.0055 | 0.0077 | 0.0112 | 0.0148 | 78% |
| Sc–Br | 2.704 | 1 | 0.0030 | 0.0037 | 0.0056 | 0.0079 | 0.0114 | 0.0151 | 78% |
| Sc–Br | 2.747 | 1 | 0.0029 | 0.0036 | 0.0055 | 0.0077 | 0.0112 | 0.0147 | 75% |
| Sc–Br | 2.750 | 1 | 0.0029 | 0.0037 | 0.0057 | 0.0080 | 0.0116 | 0.0152 | 75% |
| Sn–Br | 2.832 | 1 | 0.0028 | 0.0041 | 0.0070 | 0.0102 | 0.0151 | 0.0200 | 82% |
| Sn–Br | 2.842 | 1 | 0.0029 | 0.0043 | 0.0074 | 0.0108 | 0.0160 | 0.0212 | 80% |
| Sn–Br | 2.844 | 1 | 0.0029 | 0.0046 | 0.0080 | 0.0116 | 0.0172 | 0.0229 | 79% |
| Sn–Br | 2.884 | 1 | 0.0034 | 0.0059 | 0.0105 | 0.0154 | 0.0229 | 0.0305 | 75% |
| Sn–Br | 2.957 | 1 | 0.0036 | 0.0068 | 0.0124 | 0.0182 | 0.0271 | 0.0361 | 53% |
| Sn–Br | 2.994 | 1 | 0.0041 | 0.0086 | 0.0161 | 0.0238 | 0.0354 | 0.0471 | 46% |
| Sn–Br | 2.999 | 1 | 0.0038 | 0.0073 | 0.0133 | 0.0196 | 0.0292 | 0.0388 | 63% |
| Sn–Br | 3.010 | 1 | 0.0033 | 0.0055 | 0.0097 | 0.0142 | 0.0211 | 0.0281 | 70% |
| Sn–Br | 3.020 | 1 | 0.0033 | 0.0057 | 0.0102 | 0.0150 | 0.0223 | 0.0296 | 68% |
| Sn–Br | 3.023 | 1 | 0.0035 | 0.0063 | 0.0114 | 0.0167 | 0.0248 | 0.0330 | 66% |
| Sn–Br | 3.122 | 1 | 0.0042 | 0.0090 | 0.0167 | 0.0248 | 0.0369 | 0.0491 | 51% |
| Sn–Br | 3.142 | 1 | 0.0041 | 0.0086 | 0.0160 | 0.0236 | 0.0351 | 0.0467 | 47% |
| Gd–Br | 2.824 | 1 | 0.0020 | 0.0026 | 0.0042 | 0.0060 | 0.0088 | 0.0116 | 81% |
| Gd–Br | 2.827 | 1 | 0.0020 | 0.0026 | 0.0042 | 0.0060 | 0.0088 | 0.0116 | 80% |
| Gd–Br | 2.850 | 1 | 0.0021 | 0.0028 | 0.0046 | 0.0065 | 0.0096 | 0.0127 | 79% |
| Gd–Br | 2.853 | 1 | 0.0021 | 0.0028 | 0.0046 | 0.0066 | 0.0096 | 0.0127 | 78% |
| Gd–Br | 2.945 | 1 | 0.0024 | 0.0036 | 0.0062 | 0.0090 | 0.0133 | 0.0176 | 69% |
| Gd–Br | 2.953 | 1 | 0.0025 | 0.0037 | 0.0063 | 0.0092 | 0.0135 | 0.0179 | 67% |
| Gd–Br | 2.956 | 1 | 0.0025 | 0.0039 | 0.0067 | 0.0098 | 0.0144 | 0.0191 | 69% |
| Gd–Br | 2.961 | 1 | 0.0025 | 0.0037 | 0.0063 | 0.0091 | 0.0135 | 0.0178 | 70% |
| Gd–Br | 2.967 | 1 | 0.0026 | 0.0040 | 0.0070 | 0.0102 | 0.0151 | 0.0200 | 66% |
| Gd–Br | 2.974 | 1 | 0.0025 | 0.0038 | 0.0066 | 0.0096 | 0.0142 | 0.0188 | 65% |
| Gd–Br | 2.976 | 1 | 0.0026 | 0.0039 | 0.0068 | 0.0099 | 0.0146 | 0.0194 | 66% |
| Gd–Br | 2.993 | 1 | 0.0028 | 0.0044 | 0.0078 | 0.0113 | 0.0168 | 0.0223 | 65% |
| Gd–Br | 3.001 | 1 | 0.0027 | 0.0042 | 0.0073 | 0.0106 | 0.0157 | 0.0209 | 66% |
| Gd–Br | 3.071 | 1 | 0.0029 | 0.0050 | 0.0090 | 0.0131 | 0.0195 | 0.0259 | 57% |
| Gd–Br | 3.082 | 1 | 0.0030 | 0.0054 | 0.0097 | 0.0142 | 0.0212 | 0.0281 | 55% |
| Gd–Br | 3.145 | 1 | 0.0042 | 0.0090 | 0.0170 | 0.0251 | 0.0375 | 0.0499 | 36% |
| Ho–Br | 2.767 | 1 | 0.0019 | 0.0024 | 0.0039 | 0.0055 | 0.0081 | 0.0107 | 83% |
| Ho–Br | 2.773 | 1 | 0.0020 | 0.0025 | 0.0039 | 0.0056 | 0.0082 | 0.0108 | 82% |
| Ho–Br | 2.791 | 1 | 0.0020 | 0.0026 | 0.0042 | 0.0060 | 0.0088 | 0.0116 | 80% |
| Ho–Br | 2.792 | 1 | 0.0020 | 0.0026 | 0.0042 | 0.0060 | 0.0088 | 0.0116 | 80% |
| Ho–Br | 2.895 | 1 | 0.0024 | 0.0037 | 0.0063 | 0.0092 | 0.0135 | 0.0180 | 73% |
| Ho–Br | 2.896 | 1 | 0.0025 | 0.0038 | 0.0065 | 0.0094 | 0.0140 | 0.0185 | 72% |
| Ho–Br | 2.898 | 1 | 0.0024 | 0.0035 | 0.0060 | 0.0087 | 0.0128 | 0.0170 | 69% |
| Ho–Br | 2.914 | 1 | 0.0024 | 0.0036 | 0.0062 | 0.0090 | 0.0133 | 0.0176 | 73% |
| Ho–Br | 2.919 | 1 | 0.0025 | 0.0039 | 0.0068 | 0.0099 | 0.0146 | 0.0194 | 69% |
| Ho–Br | 2.934 | 1 | 0.0025 | 0.0039 | 0.0067 | 0.0097 | 0.0144 | 0.0191 | 65% |
| Ho–Br | 2.951 | 1 | 0.0027 | 0.0044 | 0.0078 | 0.0114 | 0.0168 | 0.0223 | 65% |
| Ho–Br | 2.953 | 1 | 0.0027 | 0.0041 | 0.0072 | 0.0106 | 0.0156 | 0.0207 | 68% |
| Ho–Br | 2.981 | 1 | 0.0030 | 0.0051 | 0.0092 | 0.0135 | 0.0201 | 0.0267 | 57% |
| Ho–Br | 3.129 | 1 | 0.0039 | 0.0090 | 0.0169 | 0.0251 | 0.0374 | 0.0498 | 34% |
| Ho–Br | 3.130 | 1 | 0.0036 | 0.0075 | 0.0140 | 0.0207 | 0.0309 | 0.0411 | 40% |
| Ho–Br | 3.240 | 1 | 0.0075 | 0.0235 | 0.0460 | 0.0687 | 0.1028 | 0.1370 | −11% |

Where a shell is narrow, a measurement sees its thermal σ² and the static variance of its lengths added together. By kind, and split at any gap of over 0.2 Å, these are:

| Pair | Contacts in the primitive cell | Mean length (Å) | Static variance (Å²) | Thermal σ² at 20 K (Å²) | At 300 K | Range of lengths (Å) | Range of σ² at 300 K |
| --- | --- | --- | --- | --- | --- | --- | --- |
| Sc–Br | 12 | 2.645 | 0.0053 | 0.0027 | 0.0069 | 2.518 to 2.750 | 0.0049 to 0.0082 |
| Sn–Br | 12 | 2.972 | 0.0100 | 0.0035 | 0.0170 | 2.832 to 3.142 | 0.0102 to 0.0248 |
| Gd–Br | 16 | 2.961 | 0.0078 | 0.0026 | 0.0104 | 2.824 to 3.145 | 0.0060 to 0.0251 |
| Ho–Br | 16 | 2.935 | 0.0170 | 0.0029 | 0.0143 | 2.767 to 3.240 | 0.0055 to 0.0687 |

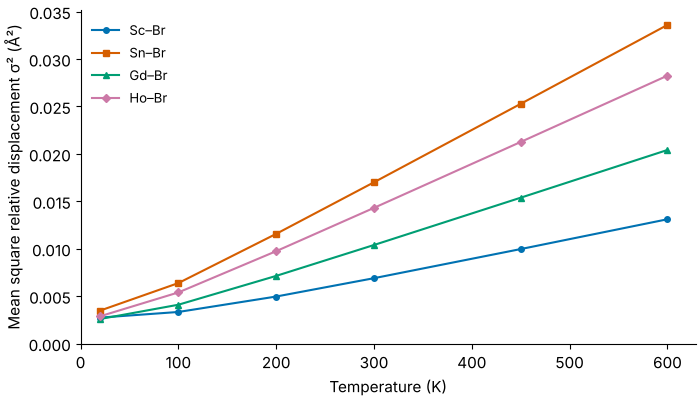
The mean σ² of each kind of near contact in S354. A stiff bond has a small value that rises slowly.

#### Pair distribution

Every pair within 13.5 Å adds a Gaussian of variance σ² at its distance. With ρᵢⱼ(r) the pairs of two elements per Å and per atom, each counted from both of its atoms, ρ the atoms per Å³ and w an element's weight, G(r) = Σ wᵢ·wⱼ·ρᵢⱼ(r)/(⟨w⟩²·r) − 4πr·ρ. Here ρ = 1/29.539. For X-rays w is taken as the atomic number, and for neutrons it is the natural element's scattering length in pymatgen's table. At 300 K, in 1/Å²:

| r (Å) | X-rays | neutrons |
| --- | --- | --- |
| 1.20 | −0.51 | −0.51 |
| 1.30 | −0.55 | −0.55 |
| 1.40 | −0.60 | −0.60 |
| 1.50 | −0.64 | −0.64 |
| 1.60 | −0.68 | −0.68 |
| 1.70 | −0.72 | −0.72 |
| 1.80 | −0.77 | −0.77 |
| 1.90 | −0.81 | −0.81 |
| 2.00 | −0.85 | −0.85 |
| 2.10 | −0.89 | −0.89 |
| 2.20 | −0.94 | −0.94 |
| 2.30 | −0.98 | −0.97 |
| 2.40 | −0.98 | −0.88 |
| 2.50 | −0.80 | −0.18 |
| 2.60 | −0.51 | 0.60 |
| 2.70 | 0.27 | 0.98 |
| 2.80 | 1.85 | 1.35 |
| 2.90 | 2.57 | 1.34 |
| 3.00 | 1.90 | 0.79 |
| 3.10 | 0.51 | −0.10 |
| 3.20 | −0.31 | −0.54 |
| 3.30 | −0.50 | −0.54 |
| 3.40 | −0.23 | −0.15 |
| 3.50 | 0.37 | 0.56 |
| 3.60 | 0.71 | 0.96 |
| 3.70 | 0.78 | 1.06 |
| 3.80 | 0.91 | 1.13 |
| 3.90 | 1.22 | 1.13 |
| 4.00 | 0.96 | 0.75 |
| 4.10 | −0.01 | 0.03 |
| 4.20 | −0.65 | −0.55 |
| 4.30 | −0.91 | −0.84 |
| 4.40 | −1.03 | −0.87 |
| 4.50 | −1.11 | −0.84 |
| 4.60 | −1.15 | −0.84 |
| 4.70 | −0.93 | −0.74 |
| 4.80 | −0.41 | −0.54 |
| 4.90 | 0.18 | −0.34 |
| 5.00 | 0.42 | −0.25 |
| 5.10 | 0.19 | −0.34 |
| 5.20 | −0.21 | −0.50 |
| 5.30 | −0.56 | −0.65 |
| 5.40 | −0.72 | −0.66 |
| 5.50 | −0.73 | −0.55 |
| 5.60 | −0.80 | −0.57 |
| 5.70 | −0.94 | −0.68 |
| 5.80 | −0.96 | −0.68 |
| 5.90 | −0.77 | −0.48 |
| 6.00 | −0.34 | −0.07 |
| 6.10 | 0.44 | 0.56 |
| 6.20 | 1.55 | 1.34 |
| 6.30 | 2.48 | 2.03 |
| 6.40 | 2.74 | 2.30 |
| 6.50 | 2.48 | 2.16 |
| 6.60 | 1.99 | 1.79 |
| 6.70 | 1.32 | 1.26 |
| 6.80 | 0.47 | 0.62 |
| 6.90 | −0.37 | −0.03 |
| 7.00 | −1.02 | −0.60 |
| 7.10 | −1.38 | −0.98 |
| 7.20 | −1.38 | −1.12 |
| 7.30 | −1.10 | −1.05 |
| 7.40 | −0.75 | −0.97 |
| 7.50 | −0.65 | −0.99 |
| 7.60 | −0.80 | −1.06 |
| 7.70 | −0.90 | −1.02 |
| 7.80 | −0.73 | −0.77 |
| 7.90 | −0.47 | −0.46 |
| 8.00 | −0.45 | −0.34 |

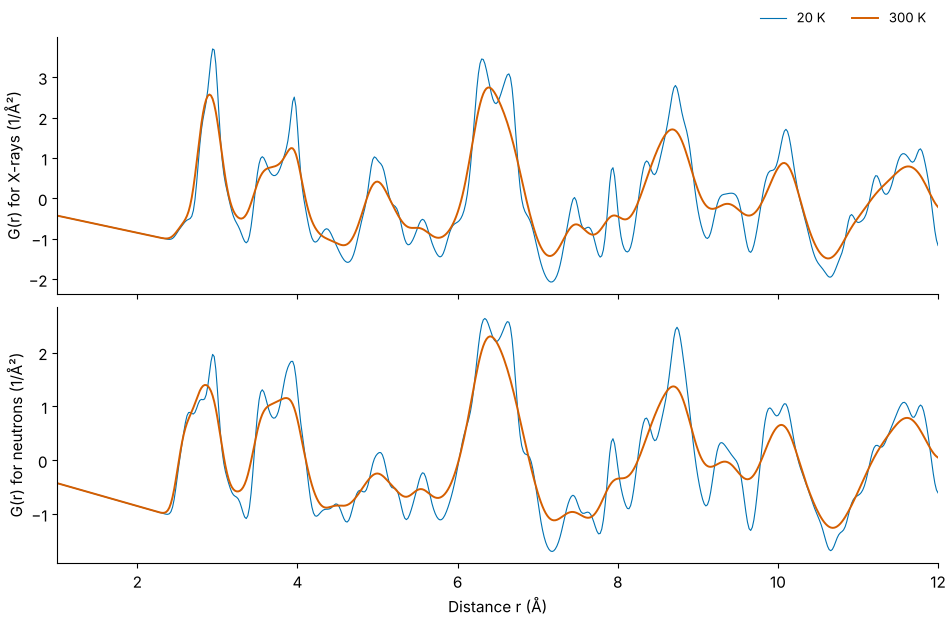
The reduced pair distribution function of S354 at 20 and 300 K, weighted for X-rays and for neutrons. The peaks' widths come from harmonic vibration alone, with no instrument's blur.

#### Kinetic energies and isotopes

An atom's kinetic energy K is half of its share of every mode's energy, and its mean force constant is its mass times its mean square angular frequency. K exceeds the classical 3kT/2 by an amount that, when hot, goes as the force constant over the mass, so among one element's sites the stiffest draws the heavy isotopes most. Modes too soft to count elsewhere are given their classical energy here. For a nominal isotope one unit heavier than the element's mean mass m, whether or not it has one, ln β = (K/kT − 3/2)/(m + 1), to first order in the mass. For the first site below at 300 K that is (42.822/25.852 − 1.5)/(44.96 + 1) = 3.40×10⁻³. Between two phases at equilibrium the difference of their 1000 ln β is the vibrational part of the fractionation, per thousand. In the heaviest elements the nucleus's size matters more.

| Element | Atoms | Nearest neighbour (Å) | K at 20 K (meV) | K at 300 K | K at 600 K | Force constant (N/m) | 1000 ln β at 300 K | At 600 K |
| --- | --- | --- | --- | --- | --- | --- | --- | --- |
| Sc | 1 | 2.530 | 20.692 | 42.822 | 79.617 | 148 | 3.40 | 0.87 |
| Sc | 1 | 2.518 | 20.858 | 42.887 | 79.651 | 150 | 3.46 | 0.88 |
| Br | 1 | 2.951 | 10.699 | 39.848 | 78.094 | 68 | 0.51 | 0.13 |
| Br | 1 | 2.600 | 9.408 | 39.749 | 78.046 | 62 | 0.46 | 0.12 |
| Br | 1 | 2.750 | 11.405 | 40.020 | 78.181 | 79 | 0.59 | 0.15 |
| Br | 1 | 2.618 | 9.471 | 39.724 | 78.033 | 61 | 0.45 | 0.11 |
| Br | 1 | 2.792 | 10.955 | 39.935 | 78.138 | 74 | 0.55 | 0.14 |
| Br | 1 | 2.895 | 11.045 | 39.925 | 78.133 | 73 | 0.55 | 0.14 |
| Br | 1 | 2.678 | 10.040 | 39.760 | 78.050 | 63 | 0.47 | 0.12 |
| Br | 1 | 2.704 | 11.153 | 39.962 | 78.152 | 76 | 0.57 | 0.14 |
| Br | 1 | 2.530 | 8.269 | 39.613 | 77.978 | 54 | 0.40 | 0.10 |
| Br | 1 | 2.898 | 11.109 | 39.940 | 78.140 | 74 | 0.56 | 0.14 |
| Br | 1 | 2.767 | 11.200 | 39.982 | 78.162 | 77 | 0.58 | 0.14 |
| Br | 1 | 2.747 | 11.435 | 40.026 | 78.184 | 80 | 0.60 | 0.15 |
| Br | 1 | 2.620 | 9.659 | 39.769 | 78.055 | 63 | 0.47 | 0.12 |
| Br | 1 | 2.896 | 10.639 | 39.837 | 78.088 | 68 | 0.51 | 0.13 |
| Br | 1 | 2.607 | 9.272 | 39.715 | 78.029 | 60 | 0.45 | 0.11 |
| Br | 1 | 2.791 | 11.198 | 39.979 | 78.161 | 77 | 0.57 | 0.14 |
| Br | 1 | 2.919 | 11.224 | 39.956 | 78.148 | 75 | 0.56 | 0.14 |
| Br | 1 | 2.699 | 10.939 | 39.920 | 78.131 | 73 | 0.55 | 0.14 |
| Br | 1 | 2.669 | 9.611 | 39.714 | 78.027 | 60 | 0.45 | 0.11 |
| Br | 1 | 2.518 | 8.305 | 39.634 | 77.989 | 55 | 0.41 | 0.10 |
| Br | 1 | 2.934 | 11.166 | 39.942 | 78.141 | 74 | 0.56 | 0.14 |
| Br | 1 | 2.773 | 10.875 | 39.921 | 78.131 | 73 | 0.55 | 0.14 |
| Sn | 1 | 2.832 | 7.819 | 39.437 | 77.888 | 63 | 0.21 | 0.05 |
| Sn | 1 | 2.842 | 7.485 | 39.385 | 77.862 | 58 | 0.20 | 0.05 |
| Gd | 1 | 2.850 | 9.808 | 39.760 | 78.050 | 123 | 0.24 | 0.06 |
| Gd | 1 | 2.824 | 9.719 | 39.762 | 78.051 | 124 | 0.24 | 0.06 |
| Ho | 1 | 2.791 | 9.440 | 39.704 | 78.022 | 122 | 0.22 | 0.05 |
| Ho | 1 | 2.767 | 9.335 | 39.719 | 78.030 | 124 | 0.22 | 0.06 |

### Limits

As a test, six supercells were drawn from the harmonic phonons' own distribution of displacements, with zero-point motion. This is the rms force that the harmonic constants miss in them, as a share of the whole, at the first of 100, 300 and 600 K where it passes 40%. The test's supercell is smaller than the phonons', and has harmonic constants of its own. A large share need not shift an element's mean frequency much.

| T (K) | All atoms of S354 | Sc | Br | Sn | Gd | Ho |
| --- | --- | --- | --- | --- | --- | --- |
| 600 | 57% | 39% | 56% | 69% | 47% | 67% |

The motion is harmonic, so the peaks are symmetric. These values have no error bar of their own. The potential has no spins, so magnetic order, its heat capacity and its coupling to the lattice are left out. In S354 57% of the rms force at 600 K isn't harmonic, so its values at that temperature and above are rough. No separate long-range electric term is added to the phonons, so the splitting of longitudinal from transverse optical modes is missing at Γ and rough near it. Neutrons are strongly absorbed by natural Gd, and that absorption is left out.

## Optical properties of GdHoScSnBr11 in polymorph S354

It is one ordered structure, in space group P1.

#### Set-up

The cell has 30 atoms, and these vectors in Å, which fix the axes x, y and z and all fractional coordinates: a₁ = (6.7266, -0.0123, 0.0021); a₂ = (2.3504, 7.5765, 0.0002); a₃ = (3.0136, 1.3479, 17.7092). The 4f electrons of Ho are kept in the core, so their levels, moments and transitions are left out. The ground state is that of r²SCAN+rVV10 in VASP, at 600 eV on a 3×3×1 mesh, with 258 valence electrons. A Hubbard U − J of 5.2 eV on the f shell of Gd is added, as calculated in VASP for this composition, from linear response, and the structure is kept as it was relaxed, without a U and with the relaxation's own spins. The spins are parallel, as in the relaxation, which need not be the lowest order.

```
       N       E                     dE             d eps       ncg     rms          rms(c)
DAV:   1     0.313154681814E+04    0.31315E+04   -0.10515E+05  5400   0.434E+03
DAV:   2     0.195031425008E+03   -0.29365E+04   -0.27226E+04  6975   0.115E+03
DAV:   3    -0.532730895557E+03   -0.72776E+03   -0.69527E+03  7005   0.303E+02
DAV:   4    -0.609673317977E+03   -0.76942E+02   -0.75780E+02  7200   0.105E+02
DAV:   5    -0.615005394767E+03   -0.53321E+01   -0.52584E+01  7020   0.315E+01
DAV:   6    -0.615559746254E+03   -0.55435E+00   -0.54914E+00  6855   0.995E+00    0.960E+01
DAV:   7    -0.561947032291E+03    0.53613E+02   -0.26137E+01  5910   0.559E+01    0.625E+01
DAV:   8    -0.562091467050E+03   -0.14443E+00   -0.11685E+01  7020   0.147E+01    0.765E+01
DAV:   9    -0.562769752698E+03   -0.67829E+00   -0.17659E+00  6480   0.696E+00    0.111E+02
DAV:  10    -0.561546490403E+03    0.12233E+01   -0.80150E+00  6405   0.159E+01    0.427E+01
DAV:  11    -0.561818563019E+03   -0.27207E+00   -0.19663E+00  6690   0.696E+00    0.600E+01
DAV:  12    -0.561955788394E+03   -0.13723E+00   -0.53357E-01  6540   0.306E+00    0.242E+01
DAV:  13    -0.561935225208E+03    0.20563E-01   -0.13968E-01  6960   0.170E+00    0.191E+01
DAV:  14    -0.561929847936E+03    0.53773E-02   -0.45637E-02  7050   0.703E-01    0.146E+01
DAV:  15    -0.561917557869E+03    0.12290E-01   -0.36941E-02  6915   0.945E-01    0.102E+01
DAV:  16    -0.561918235888E+03   -0.67802E-03   -0.18908E-02  6930   0.450E-01    0.314E+00
DAV:  17    -0.561918673659E+03   -0.43777E-03   -0.57344E-03  7050   0.253E-01    0.135E+00
DAV:  18    -0.561918844030E+03   -0.17037E-03   -0.19894E-03  7095   0.121E-01    0.849E-01
DAV:  19    -0.561918857190E+03   -0.13161E-04   -0.82608E-04  7035   0.129E-01    0.211E-01
DAV:  20    -0.561918906406E+03   -0.49215E-04   -0.44627E-04  7125   0.622E-02    0.374E-01
DAV:  21    -0.561918932010E+03   -0.25604E-04   -0.19753E-04  6045   0.427E-02    0.120E-01
DAV:  22    -0.561918942088E+03   -0.10078E-04   -0.90008E-05  4185   0.300E-02    0.458E-02
DAV:  23    -0.561918943979E+03   -0.18911E-05   -0.45876E-05  3390   0.275E-02
   1 F= -.56191894E+03 E0= -.56191894E+03  d E =-.795493E-31  mag=    14.0000
```

Its density was then held while many empty bands were found on other meshes. ε₂ is the sum of the squared dipoles of all the vertical transitions at each energy, broadened by Gaussians of 0.1 eV, since tetrahedra need too much memory in so large a cell. This treats electrons and holes as independent, so it has no excitons, no local fields and no transitions that need a phonon. These are the optical run's main settings.

```
ENCUT = 600
NBANDS = 391
ISMEAR = 0
SIGMA = 0.1
ISPIN = 2
LDAU = True
LDAUL = -1 -1 -1 3 -1
LDAUU = 0.0 0.0 0.0 5.2 0.0
METAGGA = R2SCAN
LUSE_VDW = True
BPARAM = 11.95
CPARAM = 0.0093
ICHARG = 11
LOPTICS = True
OMEGAMAX = 120
NEDOS = 12001
CSHIFT = 1e-06
```

#### Convergence

On the 3×2×1 mesh VASP's real part begins with the static tensor:

```
  frequency dependent      REAL DIELECTRIC FUNCTION (independent particle, no local field effects) density-density
     E(ev)        X           Y           Z
    0.000000    4.477113    4.973325    4.771784
```

On the 4×3×2 mesh VASP's real part begins with the static tensor:

```
  frequency dependent      REAL DIELECTRIC FUNCTION (independent particle, no local field effects) density-density
     E(ev)        X           Y           Z
    0.000000    4.471964    4.927383    4.773535
```

| Mesh | Distinct points | Bands | Complete to (eV) | Least direct gap (eV) | ε₁(0) along x | Along y | Along z | Mean |
| --- | --- | --- | --- | --- | --- | --- | --- | --- |
| 3×2×1 | 4 | 420 | 24.57 | 2.871 | 4.477 | 4.973 | 4.771 | 4.740 |
| 4×3×2 | 14 | 420 | 24.73 | 2.863 | 4.471 | 4.927 | 4.773 | 4.724 |

A run is complete up to its top band's lowest level, measured from the valence top. VASP rounds the number of bands up to suit its processors, so two meshes can have unlike numbers. The finer mesh is the one used from here on. As a check, the static limit was also summed directly from the dipoles at the mesh's points, as ε = 1 + (8π e²/V) Σ w r²/ΔE, where r² is the squared dipole as a mean over x, y and z, with e² = 14.400 eV Å, V = 903.00 Å³ and w each point's weight with its spins. That gives 4.724, against 4.724 from VASP. Up to 22 eV, where both runs are complete, this sum is 4.651 on the coarser mesh and 4.635 on the finer. The table shows how this sum and the oscillator strengths build up with the transitions' energy.

| Up to (eV) | ε₁(0) so far | Electrons' worth of strength |
| --- | --- | --- |
| 3 | 1.026 | 0.15 |
| 4 | 1.292 | 2.31 |
| 5 | 1.868 | 10.06 |
| 6 | 2.508 | 22.71 |
| 7 | 3.021 | 36.76 |
| 8 | 3.325 | 47.82 |
| 9 | 3.529 | 57.44 |
| 10 | 3.727 | 69.17 |
| 12 | 4.145 | 102.09 |
| 14 | 4.400 | 129.84 |
| 16 | 4.516 | 146.55 |
| 18 | 4.574 | 157.50 |
| 20 | 4.613 | 166.57 |
| 22 | 4.635 | 172.91 |
| 24 | 4.647 | 177.22 |
| 26 | 4.662 | 183.37 |
| 28 | 4.679 | 191.51 |
| 30 | 4.696 | 201.06 |
| all | 4.724 | 222.87 |

A complete set of bands would give about the cell's 258 electrons, so 35 are missing, all in transitions above 24.73 eV. One electron's strength at the energy ΔE adds (4π e² ħ²/mV)/ΔE² = 1.53 eV²/ΔE² to the static permittivity. So the permittivity here is too low, by at most 35 × 1.53/24.73² = 0.09, and by less as far as those transitions lie higher.

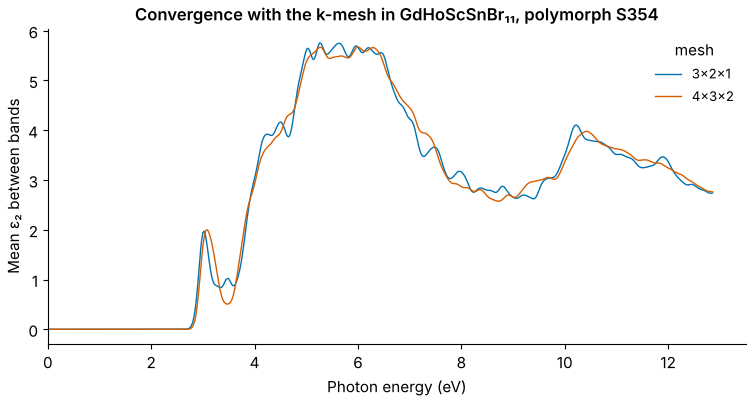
The mean ε₂ of transitions between bands on each k-mesh, as calculated, with no shift and no further smoothing.

#### The gap

The band edges were sought on the finer mesh and in a further run at the held density, at Γ and at the points where the band edges lay without a U. These are VASP's levels in eV round the gap, where the edges and the least direct gap lie.

```
 spin component 1
 k-point     2 :       0.0000   -0.5000    0.0000
  band No.  band energies     occupation
    135       1.2025      1.00000
    136       1.2815      1.00000
    137       4.1524      0.00000
    138       4.1949      0.00000
 spin component 1
 k-point     1 :       0.5000    0.0000    0.5000
  band No.  band energies     occupation
    135       0.7252      1.00000
    136       0.8825      1.00000
    137       3.7452      0.00000
    138       3.8420      0.00000
```

So r²SCAN+rVV10+U has the valence top at (0, -0.5, 0), spin 1 and the conduction bottom at (0.5, 0, 0.5), spin 1, and its gap is 3.7452 − 1.2815 = 2.464 eV. The least direct gap is 2.863 eV, at (0.5, 0, 0.5), spin 1.

A semilocal functional tends to make gaps too narrow, so the levels were calculated again in the hybrid HSE06, with no U. A gap needs fewer k-points than a spectrum does. It was run at 500 eV on a 2×2×1 mesh, with the points where the band edges lay without a U added at no weight where the mesh lacks them. r²SCAN+U was run first with the same settings and no rVV10, to give the starting orbitals and a gap to compare with.

```
 spin component 1
 k-point     1 :       0.0000    0.0000    0.0000
  band No.  band energies     occupation
    135       0.8548      1.00000
    136       0.8696      1.00000
    137       4.0192      0.00000
    138       4.0836      0.00000
 k-point     2 :       0.5000    0.0000    0.0000
  band No.  band energies     occupation
    135       0.7795      1.00000
    136       0.8331      1.00000
    137       3.7798      0.00000
    138       3.8653      0.00000
 k-point     3 :       0.0000    0.5000    0.0000
  band No.  band energies     occupation
    135       1.2092      1.00000
    136       1.2873      1.00000
    137       4.1679      0.00000
    138       4.2088      0.00000
 k-point     4 :       0.5000    0.5000    0.0000
  band No.  band energies     occupation
    135       1.1471      1.00000
    136       1.2037      1.00000
    137       4.1230      0.00000
    138       4.1874      0.00000
 k-point     5 :      -0.5000   -0.5000   -0.5000
  band No.  band energies     occupation
    135       1.1554      1.00000
    136       1.1859      1.00000
    137       4.1230      0.00000
    138       4.1839      0.00000
 spin component 2
 k-point     1 :       0.0000    0.0000    0.0000
  band No.  band energies     occupation
    121       0.8516      1.00000
    122       0.8689      1.00000
    123       4.0340      0.00000
    124       4.1293      0.00000
 k-point     2 :       0.5000    0.0000    0.0000
  band No.  band energies     occupation
    121       0.7761      1.00000
    122       0.8327      1.00000
    123       4.0241      0.00000
    124       4.0768      0.00000
 k-point     3 :       0.0000    0.5000    0.0000
  band No.  band energies     occupation
    121       1.2078      1.00000
    122       1.2840      1.00000
    123       4.1863      0.00000
    124       4.2197      0.00000
 k-point     4 :       0.5000    0.5000    0.0000
  band No.  band energies     occupation
    121       1.1456      1.00000
    122       1.2011      1.00000
    123       4.1340      0.00000
    124       4.2117      0.00000
 k-point     5 :      -0.5000   -0.5000   -0.5000
  band No.  band energies     occupation
    121       1.1542      1.00000
    122       1.1842      1.00000
    123       4.1320      0.00000
    124       4.2140      0.00000
```

Its gap is 3.7798 − 1.2873 = 2.492 eV, and its least direct gap among these few points 2.881 eV. The hybrid then took these settings and cycles.

```
ENCUT = 500
NBANDS = 176
ISPIN = 2
GGA = PE
LHFCALC = True
HFSCREEN = 0.20787
PRECFOCK = Fast
```

```
       N       E                     dE             d eps       ncg     rms          rms(c)
DAV:   1    -0.188397921269E+03   -0.18840E+03   -0.72075E+00  5520   0.123E+01    0.611E+01
DAV:   2    -0.188467954128E+03   -0.70033E-01   -0.64157E-01  6816   0.403E+00    0.446E+01
DAV:   3    -0.188463047279E+03    0.49068E-02   -0.52844E-02  6576   0.958E-01    0.316E+01
DAV:   4    -0.188461656850E+03    0.13904E-02   -0.14406E-02  5792   0.443E-01    0.231E+01
DAV:   5    -0.188461380872E+03    0.27598E-03   -0.67509E-03  4848   0.296E-01    0.172E+01
DAV:   6    -0.188461348736E+03    0.32136E-04   -0.29170E-03  3920   0.243E-01    0.129E+01
DAV:   7    -0.188461405031E+03   -0.56295E-04   -0.17945E-03  3232   0.279E-01
   1 F= -.18846141E+03 E0= -.18846141E+03  d E =-.475001E-49  mag=    14.0000
```

These are its levels at every point that was run.

```
 spin component 1
 k-point     1 :       0.0000    0.0000    0.0000
  band No.  band energies     occupation
    135       0.5194      1.00000
    136       0.5293      1.00000
    137       4.3888      0.00000
    138       4.4138      0.00000
 k-point     2 :       0.5000    0.0000    0.0000
  band No.  band energies     occupation
    135       0.4509      1.00000
    136       0.4972      1.00000
    137       4.0435      0.00000
    138       4.1372      0.00000
 k-point     3 :       0.0000    0.5000    0.0000
  band No.  band energies     occupation
    135       0.9156      1.00000
    136       0.9968      1.00000
    137       4.6049      0.00000
    138       4.6733      0.00000
 k-point     4 :       0.5000    0.5000    0.0000
  band No.  band energies     occupation
    135       0.8523      1.00000
    136       0.9124      1.00000
    137       4.5726      0.00000
    138       4.6370      0.00000
 k-point     5 :      -0.5000   -0.5000   -0.5000
  band No.  band energies     occupation
    135       0.8619      1.00000
    136       0.8944      1.00000
    137       4.5729      0.00000
    138       4.6498      0.00000
 spin component 2
 k-point     1 :       0.0000    0.0000    0.0000
  band No.  band energies     occupation
    121       0.5164      1.00000
    122       0.5267      1.00000
    123       4.4132      0.00000
    124       4.5664      0.00000
 k-point     2 :       0.5000    0.0000    0.0000
  band No.  band energies     occupation
    121       0.4470      1.00000
    122       0.4960      1.00000
    123       4.2885      0.00000
    124       4.3894      0.00000
 k-point     3 :       0.0000    0.5000    0.0000
  band No.  band energies     occupation
    121       0.9125      1.00000
    122       0.9926      1.00000
    123       4.6222      0.00000
    124       4.6885      0.00000
 k-point     4 :       0.5000    0.5000    0.0000
  band No.  band energies     occupation
    121       0.8498      1.00000
    122       0.9089      1.00000
    123       4.5788      0.00000
    124       4.6976      0.00000
 k-point     5 :      -0.5000   -0.5000   -0.5000
  band No.  band energies     occupation
    121       0.8598      1.00000
    122       0.8918      1.00000
    123       4.5757      0.00000
    124       4.6994      0.00000
```

The valence top lies at (0, 0.5, 0) in spin 1 and the conduction bottom at (0.5, 0, 0) in spin 1, so the gap is 4.0435 − 0.9968 = 3.047 eV. Among these points the least direct gap is 3.546 eV, at (0.5, 0, 0). At the same settings the hybrid thus changes the gap by +0.554 eV. Those settings, with no rVV10, a lower cutoff and fewer points, take the gap from r²SCAN+rVV10+U's 2.464 to 2.493 eV, which no error bar here covers. Against the gap of the spectrum's own bands, HSE06's lies 3.0467 − 2.4637 = 0.5830 eV higher. Moving all their empty levels up by that puts their least direct gap at 2.863 + 0.583 = 3.45 eV.

These are the gaps within each spin, from the levels of those two runs.

| Spin | r²SCAN+U (eV) | HSE06 (eV) | Change |
| --- | --- | --- | --- |
| 1 | 2.492 | 3.047 | +0.555 |
| 2 | 2.740 | 3.296 | +0.556 |

For an error bar both were run again on a 1×1×1 mesh. First r²SCAN+U, then HSE06:

```
 spin component 1
 k-point     2 :       0.0000   -0.5000    0.0000
  band No.  band energies     occupation
    135       1.2070      0.00719
    136       1.2815      0.00000
    137       4.2056      0.00000
    138       4.2448      0.00000
 spin component 1
 k-point     1 :       0.0000    0.0000    0.0000
  band No.  band energies     occupation
    135       0.8591      1.00000
    136       0.8732      1.00000
    137       4.0523      0.00000
    138       4.1058      0.00000
```

```
 spin component 1
 k-point     2 :       0.0000   -0.5000    0.0000
  band No.  band energies     occupation
    135       0.9108      0.00000
    136       0.9940      0.00000
    137       4.6280      0.00000
    138       4.7053      0.00000
 spin component 1
 k-point     1 :       0.0000    0.0000    0.0000
  band No.  band energies     occupation
    135       0.4882      1.00000
    136       0.4997      1.00000
    137       4.4209      0.00000
    138       4.4488      0.00000
```

Filled bands are counted from the number of electrons, so the lower half of each point's levels is filled. VASP prints other occupations for some, since it smears them, and points of no weight don't set its Fermi level.

Here the gaps are 4.0523 − 1.2815 = 2.771 eV and 4.4209 − 0.9940 = 3.427 eV, so the hybrid's change is +0.656 eV. HSE06's gaps on the two meshes differ by |3.0467 − 3.4269| = 0.3802 eV.

Heavy atoms' orbitals make up part of the band edges, so r²SCAN+U was also run with spinors and spin–orbit coupling, self-consistently on a 2×2×1 mesh with the points where the band edges lay without a U added, and with the spins along z. Without the coupling it gave edges that are already printed above. These are the edges with it, where each level holds one electron.

```
 k-point     3 :       0.0000    0.5000    0.0000
  band No.  band energies     occupation
    255       1.2293      1.00000
    256       1.2315      1.00000
    257       1.3101      1.00000
    258       1.3141      1.00000
    259       4.1606      0.00000
    260       4.1772      0.00000
    261       4.2061      0.00000
    262       4.2154      0.00000
 k-point     2 :       0.5000    0.0000    0.0000
  band No.  band energies     occupation
    255       0.7949      1.00000
    256       0.7984      1.00000
    257       0.8702      1.00000
    258       0.8712      1.00000
    259       3.7656      0.00000
    260       3.8504      0.00000
    261       4.0111      0.00000
    262       4.0334      0.00000
```

The gap goes from 3.7798 − 1.2873 = 2.492 eV to 3.7656 − 1.3141 = 2.452 eV, a change of -0.041 eV. Added to HSE06's gap, that gives 3.01 eV. The spectrum below leaves the coupling out.

#### Which transitions are allowed

A transition's oscillator strength along an axis is f = ΔE |r|² / (ħ²/2m), with r the dipole between its two states, read from VASP's file WAVEDER. It is added up over degenerate levels, for one spin. ħ²/2m is 3.810 eV Å². Here and below, physical constants are CODATA's. V1 is the highest filled band and C1 the lowest empty one. Here a transition counts as allowed if f reaches 0.05 along some axis, as forbidden if it stays under 0.001, and as weak in between. These are the lowest at the points of the further run, among those from at most the 11 highest filled bands to at most the 7 lowest empty ones, with r²SCAN+rVV10+U's own energies.

At (0.5, 0, 0.5):

| ΔE (eV) | Spin | From | To | r² along x, y, z (Å²) | f along x | f along y | f along z | Kind |
| --- | --- | --- | --- | --- | --- | --- | --- | --- |
| 2.863 | 1 | V1 (Br p 81% and Sn s 13%) | C1 (Gd d 34%, Ho d 33% and Br p 16%) | 0.0023, 0.0009, 0.0000 | 0.0017 | 0.0006 | 0.0000 | weak |
| 2.960 | 1 | V1 (Br p 81% and Sn s 13%) | C2 (Gd d 36%, Ho d 34% and Br p 13%) | 0.0100, 0.0018, 0.0854 | 0.0078 | 0.0014 | 0.0663 | allowed |
| 3.020 | 1 | V2 (Br p 69% and Sn s 23%) | C1 (Gd d 34%, Ho d 33% and Br p 16%) | 0.0074, 0.0016, 0.0038 | 0.0059 | 0.0013 | 0.0030 | weak |
| 3.097 | 2 | V1 (Br p 81% and Sn s 13%) | C1 (Sc d 52%, Ho d 15%, Br p 10% and Sn p 10%) | 0.0156, 0.0009, 0.0022 | 0.0127 | 0.0007 | 0.0018 | weak |
| 3.117 | 1 | V2 (Br p 69% and Sn s 23%) | C2 (Gd d 36%, Ho d 34% and Br p 13%) | 0.0000, 0.0086, 0.0054 | 0.0000 | 0.0071 | 0.0044 | weak |
| 3.151 | 1 | V1 (Br p 81% and Sn s 13%) | C3 (Sc d 66% and Sn p 16%) | 0.0125, 0.0020, 0.0100 | 0.0103 | 0.0016 | 0.0082 | weak |
| 3.186 | 2 | V1 (Br p 81% and Sn s 13%) | C2 (Sc d 74%) | 0.0018, 0.0045, 0.0220 | 0.0015 | 0.0038 | 0.0184 | weak |
| 3.194 | 1 | V1 (Br p 81% and Sn s 13%) | C4 (Sc d 82%) | 0.0074, 0.0059, 0.0334 | 0.0062 | 0.0049 | 0.0280 | weak |
| 3.231 | 2 | V1 (Br p 81% and Sn s 13%) | C3 (Sc d 57% and Ho d 16%) | 0.0644, 0.0033, 0.0007 | 0.0546 | 0.0028 | 0.0006 | allowed |
| 3.244 | 2 | V1 (Br p 81% and Sn s 13%) | C4 (Sc d 35%, Ho d 30% and Br p 10%) | 0.0170, 0.0034, 0.0317 | 0.0145 | 0.0029 | 0.0270 | weak |
| 3.257 | 2 | V2 (Br p 69% and Sn s 23%) | C1 (Sc d 52%, Ho d 15%, Br p 10% and Sn p 10%) | 0.0687, 0.0122, 0.0853 | 0.0587 | 0.0104 | 0.0729 | allowed |
| 3.282 | 1 | V1 (Br p 81% and Sn s 13%) | C5 (Sc d 77%) | 0.1227, 0.0018, 0.1186 | 0.1057 | 0.0016 | 0.1021 | allowed |

At (0, -0.5, 0):

| ΔE (eV) | Spin | From | To | r² along x, y, z (Å²) | f along x | f along y | f along z | Kind |
| --- | --- | --- | --- | --- | --- | --- | --- | --- |
| 2.871 | 1 | V1 (Br p 76% and Sn s 19%) | C1 (Sc d 76%) | 0.0554, 0.0100, 0.2540 | 0.0417 | 0.0076 | 0.1914 | allowed |
| 2.893 | 2 | V1 (Br p 76% and Sn s 19%) | C1 (Sc d 79%) | 0.0683, 0.0023, 0.2843 | 0.0519 | 0.0018 | 0.2159 | allowed |
| 2.913 | 1 | V1 (Br p 76% and Sn s 19%) | C2 (Sc d 78%) | 0.0126, 0.0000, 0.0310 | 0.0096 | 0.0000 | 0.0237 | weak |
| 2.928 | 2 | V1 (Br p 76% and Sn s 19%) | C2 (Sc d 80%) | 0.0122, 0.0008, 0.0410 | 0.0093 | 0.0006 | 0.0315 | weak |
| 2.948 | 1 | V1 (Br p 76% and Sn s 19%) | C3 (Sc d 87%) | 0.0690, 0.1678, 0.0812 | 0.0534 | 0.1299 | 0.0629 | allowed |
| 2.950 | 1 | V2 (Br p 76% and Sn s 19%) | C1 (Sc d 76%) | 0.0327, 0.0382, 0.0110 | 0.0253 | 0.0296 | 0.0085 | weak |
| 2.957 | 2 | V1 (Br p 76% and Sn s 19%) | C3 (Sc d 89%) | 0.0588, 0.2155, 0.0423 | 0.0457 | 0.1673 | 0.0328 | allowed |
| 2.970 | 2 | V2 (Br p 76% and Sn s 19%) | C1 (Sc d 79%) | 0.0338, 0.0290, 0.0169 | 0.0263 | 0.0226 | 0.0132 | weak |
| 2.985 | 1 | V1 (Br p 76% and Sn s 19%) | C4 (Sc d 88%) | 0.0127, 0.4022, 0.0094 | 0.0099 | 0.3151 | 0.0073 | allowed |
| 2.992 | 1 | V2 (Br p 76% and Sn s 19%) | C2 (Sc d 78%) | 0.0462, 0.0000, 0.1989 | 0.0363 | 0.0000 | 0.1562 | allowed |
| 2.999 | 2 | V1 (Br p 76% and Sn s 19%) | C4 (Sc d 89%) | 0.0113, 0.3844, 0.0079 | 0.0089 | 0.3026 | 0.0062 | allowed |
| 3.005 | 2 | V2 (Br p 76% and Sn s 19%) | C2 (Sc d 80%) | 0.0456, 0.0018, 0.1731 | 0.0359 | 0.0014 | 0.1366 | allowed |

At (-0.5, -0.5, -0.5):

| ΔE (eV) | Spin | From | To | r² along x, y, z (Å²) | f along x | f along y | f along z | Kind |
| --- | --- | --- | --- | --- | --- | --- | --- | --- |
| 2.928 | 1 | V1 (Br p 74% and Sn s 21%) | C1 (Sc d 79%) | 0.0315, 0.0005, 0.1026 | 0.0242 | 0.0004 | 0.0788 | allowed |
| 2.939 | 2 | V1 (Br p 74% and Sn s 21%) | C1 (Sc d 79%) | 0.0339, 0.0035, 0.0844 | 0.0261 | 0.0027 | 0.0651 | allowed |
| 2.959 | 1 | V2 (Br p 74% and Sn s 20%) | C1 (Sc d 79%) | 0.1267, 0.0001, 0.2117 | 0.0984 | 0.0001 | 0.1644 | allowed |
| 2.969 | 2 | V2 (Br p 74% and Sn s 20%) | C1 (Sc d 79%) | 0.1302, 0.0000, 0.2154 | 0.1015 | 0.0000 | 0.1678 | allowed |
| 2.990 | 1 | V1 (Br p 74% and Sn s 21%) | C2 (Sc d 76% and Gd d 10%) | 0.0083, 0.2569, 0.0243 | 0.0066 | 0.2016 | 0.0190 | allowed |
| 3.020 | 1 | V2 (Br p 74% and Sn s 20%) | C2 (Sc d 76% and Gd d 10%) | 0.0003, 0.0901, 0.0077 | 0.0002 | 0.0714 | 0.0061 | allowed |
| 3.025 | 2 | V1 (Br p 74% and Sn s 21%) | C2 (Sc d 87%) | 0.0031, 0.3361, 0.0379 | 0.0024 | 0.2668 | 0.0301 | allowed |
| 3.048 | 1 | V1 (Br p 74% and Sn s 21%) | C3 (Sc d 76%) | 0.0804, 0.0057, 0.1675 | 0.0643 | 0.0045 | 0.1340 | allowed |
| 3.055 | 2 | V2 (Br p 74% and Sn s 20%) | C2 (Sc d 87%) | 0.0002, 0.1456, 0.0098 | 0.0001 | 0.1167 | 0.0078 | allowed |
| 3.059 | 2 | V1 (Br p 74% and Sn s 21%) | C3 (Sc d 81%) | 0.0604, 0.0018, 0.1663 | 0.0485 | 0.0014 | 0.1335 | allowed |
| 3.074 | 1 | V1 (Br p 74% and Sn s 21%) | C4 (Sc d 85%) | 0.0112, 0.1251, 0.0025 | 0.0090 | 0.1009 | 0.0020 | allowed |
| 3.079 | 1 | V2 (Br p 74% and Sn s 20%) | C3 (Sc d 76%) | 0.0395, 0.0214, 0.0957 | 0.0319 | 0.0173 | 0.0773 | allowed |

At Γ:

| ΔE (eV) | Spin | From | To | r² along x, y, z (Å²) | f along x | f along y | f along z | Kind |
| --- | --- | --- | --- | --- | --- | --- | --- | --- |
| 3.142 | 1 | V1 (Br p 80% and Sn s 13%) | C1 (Sc d 66% and Sn p 15%) | 0.0018, 0.0022, 0.0023 | 0.0015 | 0.0018 | 0.0019 | weak |
| 3.154 | 1 | V2 (Br p 78% and Sn s 15%) | C1 (Sc d 66% and Sn p 15%) | 0.0956, 0.0008, 0.1778 | 0.0792 | 0.0007 | 0.1472 | allowed |
| 3.158 | 2 | V1 (Br p 80% and Sn s 13%) | C1 (Sc d 69% and Sn p 16%) | 0.0003, 0.0032, 0.0017 | 0.0003 | 0.0026 | 0.0014 | weak |
| 3.173 | 2 | V2 (Br p 78% and Sn s 15%) | C1 (Sc d 69% and Sn p 16%) | 0.0924, 0.0024, 0.2256 | 0.0769 | 0.0020 | 0.1879 | allowed |
| 3.205 | 1 | V1 (Br p 80% and Sn s 13%) | C2 (Sc d 44%, Gd d 17%, Ho d 15% and Br p 12%) | 0.0094, 0.0252, 0.0210 | 0.0079 | 0.0212 | 0.0177 | weak |
| 3.217 | 1 | V2 (Br p 78% and Sn s 15%) | C2 (Sc d 44%, Gd d 17%, Ho d 15% and Br p 12%) | 0.0023, 0.0370, 0.0101 | 0.0020 | 0.0312 | 0.0086 | weak |
| 3.255 | 2 | V1 (Br p 80% and Sn s 13%) | C2 (Sc d 80%) | 0.0132, 0.0195, 0.0297 | 0.0112 | 0.0167 | 0.0254 | weak |
| 3.270 | 2 | V2 (Br p 78% and Sn s 15%) | C2 (Sc d 80%) | 0.0100, 0.0546, 0.0003 | 0.0086 | 0.0469 | 0.0003 | weak |
| 3.287 | 1 | V1 (Br p 80% and Sn s 13%) | C3 (Sc d 51%, Gd d 15% and Ho d 14%) | 0.0162, 0.0175, 0.0174 | 0.0139 | 0.0151 | 0.0150 | weak |
| 3.299 | 1 | V2 (Br p 78% and Sn s 15%) | C3 (Sc d 51%, Gd d 15% and Ho d 14%) | 0.0099, 0.0000, 0.1284 | 0.0085 | 0.0000 | 0.1112 | allowed |
| 3.308 | 2 | V1 (Br p 80% and Sn s 13%) | C3 (Sc d 77%) | 0.0490, 0.0450, 0.1498 | 0.0426 | 0.0391 | 0.1301 | allowed |
| 3.311 | 1 | V1 (Br p 80% and Sn s 13%) | C4 (Sc d 44%, Gd d 20% and Ho d 17%) | 0.0023, 0.0006, 0.0347 | 0.0020 | 0.0005 | 0.0302 | weak |

The lowest transition, at (0.5, 0, 0.5), goes from Br p 81% and Sn s 13% to Gd d 34%, Ho d 33% and Br p 16%. It is weak, with f = 0.002 along x. The lowest allowed one at the points listed lies 0.008 eV higher, at (0, -0.5, 0).

#### The spectrum

These are rows of VASP's imaginary part, every 0.1 eV and then every 0.5, on the 4×3×2 mesh, from just under the gap, before any shift.

```
  frequency dependent IMAGINARY DIELECTRIC FUNCTION (independent particle, no local field effects) density-density
     E(ev)      X         Y         Z
    2.600000    0.000002    0.000013    0.000007
    2.700000    0.000469    0.002079    0.001302
    2.800000    0.026652    0.073884    0.058569
    2.900000    0.327130    0.708865    0.663580
    3.000000    0.948225    2.080776    2.012161
    3.100000    0.995867    2.848181    2.117183
    3.200000    0.809697    2.256468    1.644513
    3.300000    0.507132    1.061205    1.306948
    3.400000    0.348165    0.435357    0.932850
    3.500000    0.309649    0.342614    0.864854
    3.600000    0.473334    0.571301    1.154720
    3.700000    0.961305    0.962204    2.092071
    3.800000    1.511473    1.419339    3.203321
    3.900000    2.048595    1.931249    3.748528
    4.000000    2.383549    2.673595    3.679043
    4.100000    2.664412    3.684404    3.707037
    4.200000    2.840105    4.117350    3.833720
    4.300000    3.009581    4.480797    3.685653
    4.400000    3.320324    4.647965    3.594136
    4.500000    3.433153    4.583669    3.829908
    4.600000    3.638384    4.792682    4.220227
    4.700000    3.779806    4.833204    4.358174
    4.800000    3.962718    5.225130    4.404273
    4.900000    4.178198    6.046307    4.755398
    5.000000    4.384592    6.650945    5.112386
    5.100000    4.470856    6.804966    5.269573
    5.200000    4.650745    6.576967    5.548843
    5.300000    4.678220    6.274324    5.991537
    5.400000    4.498193    5.849640    6.129316
    5.500000    4.512994    5.643968    6.234628
    5.600000    4.559702    5.758002    6.101694
    5.700000    4.592697    5.732991    6.128219
    5.800000    4.729772    5.660387    5.961482
    5.900000    4.982247    5.734323    5.919220
    6.000000    5.115363    6.046537    5.867490
    6.100000    5.220251    6.076220    5.497953
    6.200000    5.544979    6.025523    5.274694
    6.300000    5.668997    6.112989    5.218539
    6.400000    5.557399    6.067108    5.043350
    6.500000    5.278439    5.950509    4.743212
    6.600000    4.901588    5.715830    4.547001
    6.700000    4.609403    5.524751    4.573115
    6.800000    4.461920    5.146022    4.494534
    6.900000    4.447991    4.969898    4.245312
    7.000000    4.508293    4.880198    3.945564
    7.100000    4.614172    4.658554    3.511743
    7.200000    4.289715    4.472024    3.224436
    7.300000    4.091482    4.469576    3.270028
    7.400000    3.888499    4.377894    3.274213
    7.500000    3.745661    4.061238    3.079930
    7.600000    3.586065    3.619462    2.726643
    7.700000    3.340845    3.443071    2.510750
    7.800000    3.096443    3.254041    2.510802
    7.900000    3.003650    3.107119    2.625548
    8.000000    2.891696    3.001466    2.691964
    8.100000    2.830667    2.924126    2.788058
    8.200000    2.749651    2.949459    2.684892
    8.300000    2.841074    2.925379    2.594481
    8.400000    2.868218    2.909000    2.587012
    8.500000    2.694606    2.852329    2.489081
    8.600000    2.638305    2.750519    2.460482
    8.700000    2.631404    2.616723    2.472576
    8.800000    2.702984    2.591398    2.544045
    8.900000    2.800356    2.666461    2.627361
    9.000000    2.787348    2.571178    2.614213
    9.100000    2.879239    2.526816    2.695823
    9.200000    3.007933    2.616555    2.862579
    9.300000    3.168752    2.708854    2.922656
    9.400000    3.215741    2.826604    2.859433
    9.500000    3.188672    2.914929    2.851136
    9.600000    3.194539    3.019016    2.877514
    9.700000    3.217290    3.155169    2.796760
    9.800000    3.233884    3.074903    2.746737
    9.900000    3.451062    3.044745    2.879035
   10.000000    3.792220    3.172034    3.091592
   10.100000    4.066156    3.420701    3.240851
   10.200000    4.238774    3.761675    3.324467
   10.300000    4.311740    3.961761    3.453676
   10.400000    4.353202    3.995044    3.589311
   10.500000    4.277540    3.839679    3.733935
   10.600000    4.140507    3.704356    3.645154
   10.700000    4.090694    3.586170    3.501231
   10.800000    4.045379    3.517729    3.522879
   10.900000    3.914191    3.478727    3.555991
   11.000000    3.857951    3.399243    3.604138
   11.100000    3.773102    3.328463    3.717812
   11.200000    3.585450    3.271827    3.804505
   11.300000    3.439363    3.241900    3.772539
   11.400000    3.371187    3.151732    3.675015
   11.500000    3.434086    3.107509    3.647075
   11.600000    3.489418    3.130234    3.598920
   11.700000    3.453760    3.125629    3.495776
   11.800000    3.389671    3.106729    3.528526
   11.900000    3.332827    3.041764    3.561796
   12.000000    3.270164    3.036823    3.426166
   12.100000    3.168866    3.066214    3.301383
   12.200000    3.098680    3.044615    3.250335
   12.300000    3.014680    2.970712    3.225899
   12.400000    2.945207    2.882226    3.170411
   12.500000    2.861714    2.869144    3.094124
   12.600000    2.823516    2.796276    2.995857
   12.700000    2.777512    2.784011    2.875881
   12.800000    2.742097    2.722749    2.853091
   13.000000    2.684594    2.366882    2.826152
   13.500000    2.271355    2.140679    2.215856
   14.000000    1.920533    1.795223    1.926844
   14.500000    1.613764    1.469573    1.573154
   15.000000    1.318319    1.274657    1.351932
   15.500000    1.107499    1.044864    1.184733
   16.000000    0.960890    1.001414    0.981551
   16.500000    0.819456    0.791056    0.823170
   17.000000    0.820982    0.775062    0.754027
   17.500000    0.709764    0.718249    0.697588
   18.000000    0.659079    0.618788    0.627656
   18.500000    0.624870    0.615706    0.617066
   19.000000    0.566422    0.581503    0.616801
   19.500000    0.532860    0.525450    0.557675
   20.000000    0.478865    0.469199    0.448712
   20.500000    0.424549    0.430204    0.404460
   21.000000    0.371097    0.338987    0.359953
   21.500000    0.321715    0.289748    0.312034
   22.000000    0.271918    0.251491    0.286415
   22.500000    0.242406    0.228219    0.245612
   23.000000    0.231200    0.207399    0.226161
   23.500000    0.210905    0.198309    0.198881
   24.000000    0.238896    0.216420    0.190877
```

Every transition under 30 eV was moved up by the 0.583 eV that brings the gap to HSE06's, with its dipole kept, and ε₁ was found again. That takes the mean static permittivity from 4.72 to 4.42, with principal values from 4.15 to 4.64.

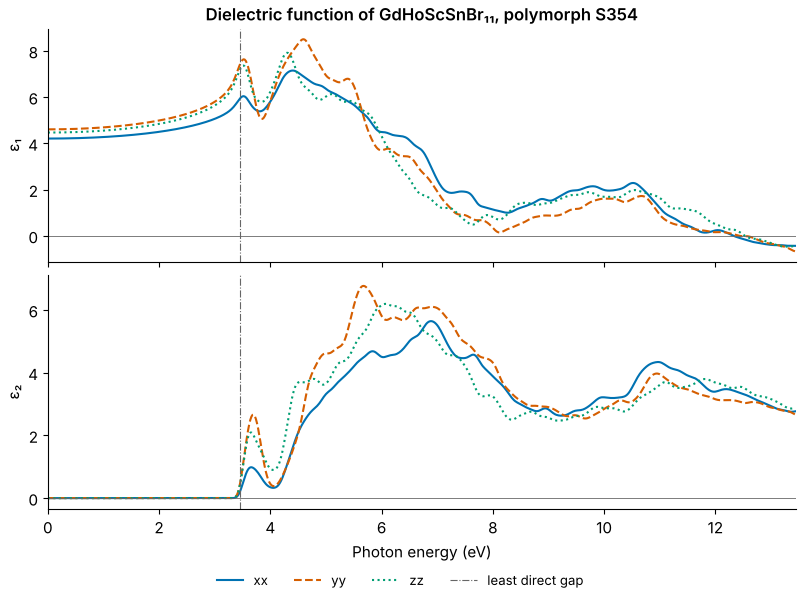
The real (top) and imaginary (bottom) diagonal parts of the dielectric tensor from independent transitions in r²SCAN+rVV10+U, moved up by 0.58 eV to HSE06's gap, smoothed by 0.05 eV.

The table gives the tensor that results, in the axes above, each value as a mean over 0.02 eV. The complex index is n + ik = √ε, the absorption coefficient is α = 4πk/λ, and the reflectance face on is |(√ε − 1)/(√ε + 1)|². In the table n, k and α are those of the mean of the tensor's diagonal, and R is the mean over its three principal polarisations.

| Energy (eV) | ε₁ xx | ε₁ yy | ε₁ zz | ε₁ xy | ε₁ xz | ε₁ yz | ε₂ xx | ε₂ yy | ε₂ zz | ε₂ xy | ε₂ xz | ε₂ yz | n | k | α (1/µm) | R (%) |
| --- | --- | --- | --- | --- | --- | --- | --- | --- | --- | --- | --- | --- | --- | --- | --- | --- |
| 0.0 | 4.20 | 4.60 | 4.46 | 0.14 | 0.05 | -0.01 | 0.00 | 0.00 | 0.00 | 0.00 | 0.00 | 0.00 | 2.103 | 0.000 | 0.00 | 12.6 |
| 0.5 | 4.22 | 4.62 | 4.48 | 0.14 | 0.05 | -0.01 | 0.00 | 0.00 | 0.00 | 0.00 | 0.00 | 0.00 | 2.108 | 0.000 | 0.00 | 12.7 |
| 1.0 | 4.27 | 4.69 | 4.55 | 0.14 | 0.06 | -0.01 | 0.00 | 0.00 | 0.00 | 0.00 | 0.00 | 0.00 | 2.121 | 0.000 | 0.00 | 12.9 |
| 1.5 | 4.36 | 4.80 | 4.66 | 0.15 | 0.07 | -0.02 | 0.00 | 0.00 | 0.00 | 0.00 | 0.00 | 0.00 | 2.146 | 0.000 | 0.00 | 13.3 |
| 2.0 | 4.49 | 4.98 | 4.84 | 0.17 | 0.08 | -0.02 | 0.00 | 0.00 | 0.00 | 0.00 | 0.00 | 0.00 | 2.185 | 0.000 | 0.00 | 13.8 |
| 2.5 | 4.71 | 5.27 | 5.12 | 0.19 | 0.12 | -0.03 | 0.00 | 0.00 | 0.00 | 0.00 | 0.00 | 0.00 | 2.244 | 0.000 | 0.00 | 14.7 |
| 2.6 | 4.76 | 5.35 | 5.20 | 0.20 | 0.13 | -0.03 | 0.00 | 0.00 | 0.00 | 0.00 | 0.00 | 0.00 | 2.259 | 0.000 | 0.00 | 14.9 |
| 2.7 | 4.82 | 5.44 | 5.29 | 0.21 | 0.14 | -0.04 | 0.00 | 0.00 | 0.00 | 0.00 | 0.00 | 0.00 | 2.277 | 0.000 | 0.00 | 15.2 |
| 2.8 | 4.89 | 5.54 | 5.38 | 0.22 | 0.16 | -0.04 | 0.00 | 0.00 | 0.00 | 0.00 | 0.00 | 0.00 | 2.296 | 0.000 | 0.00 | 15.4 |
| 2.9 | 4.97 | 5.66 | 5.50 | 0.24 | 0.18 | -0.05 | 0.00 | 0.00 | 0.00 | 0.00 | 0.00 | 0.00 | 2.318 | 0.000 | 0.00 | 15.7 |
| 3.0 | 5.05 | 5.79 | 5.63 | 0.25 | 0.21 | -0.05 | 0.00 | 0.00 | 0.00 | 0.00 | 0.00 | 0.00 | 2.343 | 0.000 | 0.00 | 16.1 |
| 3.1 | 5.16 | 5.96 | 5.79 | 0.28 | 0.25 | -0.06 | 0.00 | 0.00 | 0.00 | 0.00 | 0.00 | 0.00 | 2.374 | 0.000 | 0.00 | 16.5 |
| 3.2 | 5.29 | 6.17 | 6.00 | 0.31 | 0.30 | -0.08 | 0.00 | 0.00 | 0.00 | 0.00 | 0.00 | 0.00 | 2.412 | 0.000 | 0.00 | 17.1 |
| 3.3 | 5.46 | 6.48 | 6.30 | 0.36 | 0.40 | -0.10 | 0.00 | 0.00 | 0.00 | 0.00 | 0.00 | 0.00 | 2.466 | 0.000 | 0.00 | 17.8 |
| 3.4 | 5.75 | 7.05 | 6.83 | 0.48 | 0.63 | -0.14 | 0.00 | 0.00 | 0.00 | 0.00 | 0.00 | 0.00 | 2.558 | 0.000 | 0.00 | 19.0 |
| 3.5 | 6.11 | 7.74 | 7.51 | 0.61 | 0.92 | -0.20 | 0.43 | 0.92 | 0.87 | 0.26 | 0.49 | -0.03 | 2.671 | 0.138 | 4.91 | 20.7 |
| 3.6 | 5.88 | 7.43 | 7.01 | 0.43 | 0.49 | -0.27 | 1.00 | 2.27 | 2.14 | 0.55 | 1.18 | -0.21 | 2.625 | 0.343 | 12.51 | 20.9 |
| 3.7 | 5.50 | 6.14 | 5.99 | 0.12 | -0.16 | -0.08 | 0.97 | 2.83 | 2.02 | 0.62 | 1.04 | -0.34 | 2.456 | 0.395 | 14.82 | 19.3 |
| 3.8 | 5.35 | 5.02 | 5.80 | -0.21 | -0.37 | 0.01 | 0.77 | 2.08 | 1.62 | 0.39 | 0.80 | -0.32 | 2.343 | 0.318 | 12.24 | 17.3 |
| 3.9 | 5.47 | 5.09 | 5.79 | -0.12 | -0.49 | 0.15 | 0.47 | 0.91 | 1.24 | 0.07 | 0.55 | -0.27 | 2.342 | 0.186 | 7.35 | 16.5 |
| 4.0 | 5.80 | 5.84 | 6.21 | 0.03 | -0.45 | 0.14 | 0.33 | 0.39 | 0.89 | 0.01 | 0.33 | -0.14 | 2.441 | 0.111 | 4.49 | 17.6 |
| 4.1 | 6.21 | 6.56 | 6.81 | 0.08 | -0.32 | 0.07 | 0.32 | 0.37 | 0.89 | 0.03 | 0.18 | -0.13 | 2.557 | 0.103 | 4.27 | 19.2 |
| 4.2 | 6.73 | 7.18 | 7.60 | 0.08 | -0.08 | 0.05 | 0.54 | 0.63 | 1.27 | -0.02 | 0.24 | -0.25 | 2.682 | 0.152 | 6.47 | 21.0 |
| 4.3 | 7.07 | 7.62 | 8.01 | 0.18 | -0.06 | 0.26 | 1.06 | 1.04 | 2.29 | -0.10 | 0.56 | -0.29 | 2.763 | 0.265 | 11.53 | 22.4 |
| 4.4 | 7.17 | 7.99 | 7.66 | 0.31 | -0.33 | 0.39 | 1.60 | 1.50 | 3.36 | -0.10 | 0.84 | -0.13 | 2.785 | 0.386 | 17.23 | 23.3 |
| 4.5 | 7.06 | 8.30 | 6.85 | 0.45 | -1.01 | 0.37 | 2.12 | 2.02 | 3.74 | -0.06 | 0.87 | 0.07 | 2.763 | 0.475 | 21.68 | 23.6 |
| 4.6 | 6.88 | 8.59 | 6.46 | 0.54 | -1.41 | 0.27 | 2.44 | 2.87 | 3.67 | 0.07 | 0.12 | 0.19 | 2.758 | 0.543 | 25.30 | 23.5 |
| 4.7 | 6.71 | 8.19 | 6.29 | 0.61 | -1.18 | 0.10 | 2.70 | 3.80 | 3.74 | 0.16 | -0.49 | 0.19 | 2.731 | 0.625 | 29.77 | 23.4 |
| 4.8 | 6.55 | 7.73 | 6.00 | 0.71 | -0.72 | 0.09 | 2.87 | 4.17 | 3.84 | 0.41 | -0.86 | 0.14 | 2.686 | 0.675 | 32.82 | 23.3 |
| 4.9 | 6.52 | 7.35 | 5.83 | 0.49 | -0.21 | -0.01 | 3.05 | 4.52 | 3.63 | 0.74 | -0.78 | 0.16 | 2.657 | 0.702 | 34.88 | 23.3 |
| 5.0 | 6.35 | 6.88 | 6.04 | 0.14 | -0.05 | -0.07 | 3.35 | 4.63 | 3.62 | 0.69 | -0.58 | 0.03 | 2.638 | 0.733 | 37.13 | 23.4 |
| 5.1 | 6.20 | 6.78 | 6.16 | 0.03 | 0.06 | -0.01 | 3.45 | 4.62 | 3.89 | 0.51 | -0.51 | -0.05 | 2.636 | 0.756 | 39.08 | 23.6 |
| 5.2 | 6.10 | 6.63 | 6.02 | 0.03 | 0.22 | 0.10 | 3.68 | 4.80 | 4.28 | 0.30 | -0.36 | -0.07 | 2.628 | 0.809 | 42.66 | 23.9 |
| 5.3 | 5.94 | 6.66 | 5.76 | 0.27 | 0.24 | 0.16 | 3.82 | 4.85 | 4.35 | 0.23 | -0.14 | 0.03 | 2.610 | 0.832 | 44.68 | 23.9 |
| 5.4 | 5.81 | 6.86 | 5.83 | 0.43 | 0.12 | 0.09 | 4.00 | 5.38 | 4.44 | 0.39 | -0.02 | 0.13 | 2.633 | 0.875 | 47.88 | 24.5 |
| 5.5 | 5.68 | 6.54 | 5.82 | 0.48 | 0.06 | -0.02 | 4.19 | 6.15 | 4.81 | 0.69 | -0.02 | 0.08 | 2.633 | 0.960 | 53.49 | 25.3 |
| 5.6 | 5.44 | 5.80 | 5.55 | 0.20 | 0.04 | -0.02 | 4.39 | 6.70 | 5.15 | 0.94 | 0.01 | -0.01 | 2.587 | 1.046 | 59.39 | 25.8 |
| 5.7 | 5.24 | 4.92 | 5.36 | -0.05 | -0.01 | 0.08 | 4.51 | 6.79 | 5.30 | 0.90 | 0.06 | -0.07 | 2.524 | 1.096 | 63.31 | 25.9 |
| 5.8 | 4.96 | 4.27 | 5.24 | -0.25 | -0.13 | 0.15 | 4.69 | 6.55 | 5.65 | 0.90 | 0.04 | 0.03 | 2.474 | 1.138 | 66.92 | 26.1 |
| 5.9 | 4.58 | 3.81 | 4.77 | -0.49 | -0.14 | 0.09 | 4.66 | 6.21 | 6.03 | 0.70 | -0.10 | 0.08 | 2.401 | 1.173 | 70.16 | 25.9 |
| 6.0 | 4.47 | 3.66 | 4.32 | -0.51 | 0.00 | 0.06 | 4.46 | 5.76 | 6.15 | 0.45 | -0.10 | 0.03 | 2.346 | 1.163 | 70.75 | 25.4 |
| 6.1 | 4.47 | 3.80 | 3.80 | -0.43 | 0.01 | 0.17 | 4.53 | 5.65 | 6.21 | 0.31 | 0.05 | 0.01 | 2.325 | 1.175 | 72.65 | 25.4 |
| 6.2 | 4.34 | 3.69 | 3.47 | -0.37 | -0.18 | 0.21 | 4.56 | 5.79 | 6.10 | 0.23 | 0.06 | 0.16 | 2.294 | 1.195 | 75.10 | 25.4 |
| 6.3 | 4.33 | 3.46 | 3.08 | -0.26 | -0.16 | 0.11 | 4.61 | 5.71 | 6.13 | 0.18 | -0.10 | 0.28 | 2.258 | 1.214 | 77.54 | 25.5 |
| 6.4 | 4.30 | 3.44 | 2.74 | -0.17 | -0.10 | -0.07 | 4.76 | 5.66 | 5.95 | 0.24 | -0.03 | 0.27 | 2.232 | 1.222 | 79.26 | 25.4 |
| 6.5 | 4.15 | 3.44 | 2.50 | -0.19 | -0.21 | -0.11 | 5.02 | 5.78 | 5.94 | 0.34 | -0.06 | 0.09 | 2.223 | 1.255 | 82.69 | 25.9 |
| 6.6 | 3.88 | 3.19 | 2.03 | -0.32 | -0.23 | 0.00 | 5.13 | 6.07 | 5.80 | 0.36 | -0.15 | 0.07 | 2.175 | 1.303 | 87.16 | 26.4 |
| 6.7 | 3.78 | 2.80 | 1.78 | -0.41 | -0.18 | 0.03 | 5.26 | 6.06 | 5.44 | 0.24 | -0.28 | 0.14 | 2.125 | 1.315 | 89.30 | 26.4 |
| 6.8 | 3.45 | 2.60 | 1.73 | -0.36 | -0.06 | -0.04 | 5.58 | 6.05 | 5.25 | 0.08 | -0.30 | 0.21 | 2.096 | 1.342 | 92.48 | 26.6 |
| 6.9 | 2.92 | 2.28 | 1.56 | -0.25 | 0.01 | -0.15 | 5.67 | 6.11 | 5.19 | 0.03 | -0.31 | 0.20 | 2.042 | 1.385 | 96.83 | 27.0 |
| 7.0 | 2.41 | 1.92 | 1.31 | -0.10 | 0.13 | -0.20 | 5.54 | 6.07 | 5.01 | 0.03 | -0.25 | 0.06 | 1.966 | 1.409 | 99.96 | 27.1 |
| 7.1 | 2.01 | 1.53 | 1.17 | -0.05 | 0.09 | -0.12 | 5.21 | 5.90 | 4.71 | 0.22 | -0.13 | 0.03 | 1.880 | 1.402 | 100.89 | 26.7 |
| 7.2 | 1.86 | 1.31 | 1.23 | -0.20 | 0.02 | -0.15 | 4.85 | 5.69 | 4.54 | 0.27 | -0.21 | 0.04 | 1.830 | 1.372 | 100.15 | 26.0 |
| 7.3 | 1.85 | 1.00 | 1.13 | -0.20 | 0.16 | -0.11 | 4.57 | 5.47 | 4.57 | 0.19 | -0.28 | -0.05 | 1.785 | 1.363 | 100.87 | 25.8 |
| 7.4 | 1.92 | 0.90 | 0.86 | -0.19 | 0.29 | -0.04 | 4.46 | 5.10 | 4.45 | 0.25 | -0.18 | 0.02 | 1.741 | 1.342 | 100.65 | 25.4 |
| 7.5 | 1.91 | 0.91 | 0.66 | -0.28 | 0.30 | -0.14 | 4.45 | 4.96 | 4.22 | 0.25 | -0.02 | 0.04 | 1.710 | 1.328 | 100.98 | 25.2 |
| 7.6 | 1.84 | 0.77 | 0.47 | -0.34 | 0.23 | -0.15 | 4.55 | 4.85 | 3.89 | 0.18 | 0.09 | -0.07 | 1.670 | 1.326 | 102.18 | 25.3 |
| 7.7 | 1.44 | 0.65 | 0.50 | -0.30 | 0.12 | -0.07 | 4.58 | 4.61 | 3.42 | 0.08 | 0.14 | -0.10 | 1.606 | 1.309 | 102.16 | 24.7 |
| 7.8 | 1.25 | 0.69 | 0.82 | -0.24 | 0.05 | -0.04 | 4.21 | 4.47 | 3.21 | 0.10 | 0.10 | -0.06 | 1.580 | 1.255 | 99.24 | 23.2 |
| 7.9 | 1.21 | 0.58 | 0.92 | -0.26 | 0.02 | -0.06 | 4.07 | 4.45 | 3.28 | 0.12 | 0.07 | -0.09 | 1.571 | 1.252 | 100.22 | 23.1 |
| 8.0 | 1.12 | 0.35 | 0.81 | -0.30 | 0.00 | 0.00 | 3.87 | 4.35 | 3.27 | 0.11 | 0.07 | -0.10 | 1.527 | 1.254 | 101.67 | 23.3 |
| 8.1 | 1.08 | 0.10 | 0.67 | -0.30 | -0.05 | 0.04 | 3.71 | 3.98 | 3.02 | 0.02 | 0.04 | -0.07 | 1.456 | 1.227 | 100.70 | 22.9 |
| 8.2 | 1.01 | 0.21 | 0.77 | -0.22 | -0.06 | 0.05 | 3.54 | 3.58 | 2.68 | 0.00 | -0.03 | -0.02 | 1.414 | 1.156 | 96.04 | 21.1 |
| 8.3 | 0.99 | 0.32 | 1.04 | -0.21 | -0.03 | 0.02 | 3.29 | 3.41 | 2.49 | 0.03 | -0.09 | 0.01 | 1.404 | 1.090 | 91.69 | 19.4 |
| 8.4 | 1.11 | 0.41 | 1.33 | -0.20 | 0.05 | -0.01 | 3.07 | 3.22 | 2.52 | 0.02 | -0.13 | 0.01 | 1.421 | 1.033 | 87.98 | 18.2 |
| 8.5 | 1.21 | 0.53 | 1.41 | -0.16 | 0.14 | -0.03 | 3.00 | 3.10 | 2.65 | 0.03 | -0.08 | -0.02 | 1.441 | 1.013 | 87.26 | 17.7 |
| 8.6 | 1.29 | 0.62 | 1.44 | -0.13 | 0.15 | 0.02 | 2.88 | 2.98 | 2.71 | 0.07 | 0.01 | -0.06 | 1.447 | 0.987 | 86.07 | 17.1 |
| 8.7 | 1.38 | 0.79 | 1.37 | -0.18 | 0.09 | 0.07 | 2.82 | 2.94 | 2.78 | 0.16 | 0.04 | 0.01 | 1.459 | 0.975 | 85.95 | 16.8 |
| 8.8 | 1.52 | 0.82 | 1.31 | -0.27 | 0.10 | 0.00 | 2.74 | 2.94 | 2.65 | 0.11 | 0.03 | 0.06 | 1.459 | 0.953 | 84.99 | 16.3 |
| 8.9 | 1.62 | 0.88 | 1.40 | -0.27 | 0.12 | -0.04 | 2.86 | 2.92 | 2.59 | 0.05 | 0.06 | 0.02 | 1.479 | 0.944 | 85.13 | 16.2 |
| 9.0 | 1.50 | 0.87 | 1.40 | -0.23 | 0.12 | -0.02 | 2.85 | 2.91 | 2.57 | 0.04 | 0.14 | -0.01 | 1.467 | 0.946 | 86.30 | 16.1 |
| 9.1 | 1.55 | 0.86 | 1.47 | -0.27 | 0.00 | -0.02 | 2.67 | 2.83 | 2.47 | 0.06 | 0.20 | 0.01 | 1.458 | 0.912 | 84.13 | 15.4 |
| 9.2 | 1.70 | 0.88 | 1.59 | -0.28 | -0.08 | -0.04 | 2.62 | 2.72 | 2.47 | 0.00 | 0.13 | -0.01 | 1.473 | 0.884 | 82.40 | 14.9 |
| 9.3 | 1.84 | 1.00 | 1.68 | -0.24 | -0.11 | -0.05 | 2.63 | 2.61 | 2.48 | -0.01 | 0.08 | -0.03 | 1.498 | 0.860 | 81.03 | 14.5 |
| 9.4 | 1.96 | 1.14 | 1.77 | -0.24 | -0.08 | -0.04 | 2.72 | 2.61 | 2.56 | 0.01 | 0.00 | -0.08 | 1.535 | 0.857 | 81.63 | 14.5 |
| 9.5 | 1.95 | 1.15 | 1.76 | -0.24 | -0.01 | 0.04 | 2.80 | 2.66 | 2.63 | 0.01 | 0.04 | -0.11 | 1.544 | 0.873 | 84.10 | 14.9 |
| 9.6 | 2.02 | 1.20 | 1.80 | -0.28 | -0.08 | 0.11 | 2.80 | 2.55 | 2.61 | 0.02 | 0.09 | -0.04 | 1.551 | 0.856 | 83.25 | 14.6 |
| 9.7 | 2.11 | 1.38 | 1.90 | -0.33 | -0.14 | 0.10 | 2.89 | 2.53 | 2.72 | -0.05 | 0.05 | 0.02 | 1.590 | 0.854 | 83.96 | 14.7 |
| 9.8 | 2.15 | 1.51 | 1.85 | -0.30 | -0.15 | 0.10 | 3.03 | 2.64 | 2.89 | -0.12 | -0.03 | 0.08 | 1.617 | 0.882 | 87.58 | 15.3 |
| 9.9 | 2.09 | 1.57 | 1.71 | -0.23 | -0.11 | 0.00 | 3.20 | 2.72 | 2.92 | -0.15 | -0.06 | 0.16 | 1.619 | 0.910 | 91.33 | 15.8 |
| 10.0 | 1.96 | 1.61 | 1.68 | -0.18 | -0.10 | -0.11 | 3.22 | 2.85 | 2.86 | -0.11 | -0.10 | 0.09 | 1.613 | 0.922 | 93.46 | 16.0 |
| 10.1 | 1.95 | 1.59 | 1.69 | -0.23 | -0.02 | -0.11 | 3.19 | 2.93 | 2.86 | -0.10 | -0.14 | -0.01 | 1.614 | 0.928 | 95.02 | 16.1 |
| 10.2 | 1.97 | 1.61 | 1.66 | -0.20 | 0.04 | -0.05 | 3.19 | 3.04 | 2.87 | -0.14 | -0.08 | -0.05 | 1.620 | 0.936 | 96.78 | 16.3 |
| 10.3 | 2.02 | 1.49 | 1.67 | -0.20 | 0.03 | -0.02 | 3.22 | 3.15 | 2.77 | -0.11 | -0.05 | -0.04 | 1.616 | 0.942 | 98.31 | 16.4 |
| 10.4 | 2.15 | 1.45 | 1.84 | -0.23 | 0.05 | -0.03 | 3.24 | 3.05 | 2.76 | -0.17 | -0.03 | -0.03 | 1.633 | 0.924 | 97.41 | 16.2 |
| 10.5 | 2.31 | 1.58 | 1.98 | -0.17 | 0.05 | -0.02 | 3.51 | 3.06 | 2.91 | -0.22 | 0.02 | -0.09 | 1.684 | 0.938 | 99.86 | 16.7 |
| 10.6 | 2.23 | 1.69 | 1.97 | -0.13 | 0.00 | 0.07 | 3.86 | 3.22 | 3.13 | -0.22 | 0.09 | -0.06 | 1.717 | 0.991 | 106.49 | 17.9 |
| 10.7 | 2.01 | 1.74 | 1.87 | -0.03 | -0.12 | 0.05 | 4.10 | 3.48 | 3.26 | -0.21 | 0.08 | 0.00 | 1.723 | 1.048 | 113.67 | 19.0 |
| 10.8 | 1.76 | 1.56 | 1.83 | -0.04 | -0.18 | 0.03 | 4.26 | 3.82 | 3.35 | -0.08 | -0.02 | -0.01 | 1.716 | 1.109 | 121.42 | 20.2 |
| 10.9 | 1.48 | 1.24 | 1.75 | -0.10 | -0.17 | 0.07 | 4.32 | 3.97 | 3.47 | -0.11 | -0.14 | 0.00 | 1.686 | 1.163 | 128.44 | 21.3 |
| 11.0 | 1.21 | 0.89 | 1.65 | -0.09 | -0.09 | 0.04 | 4.35 | 3.97 | 3.61 | -0.13 | -0.22 | 0.05 | 1.646 | 1.208 | 134.68 | 22.2 |
| 11.1 | 0.95 | 0.68 | 1.42 | -0.09 | 0.02 | 0.01 | 4.24 | 3.81 | 3.73 | -0.12 | -0.23 | 0.02 | 1.592 | 1.233 | 138.77 | 22.8 |
| 11.2 | 0.82 | 0.55 | 1.18 | -0.11 | 0.10 | 0.04 | 4.13 | 3.69 | 3.62 | -0.12 | -0.19 | 0.02 | 1.543 | 1.236 | 140.33 | 22.9 |
| 11.3 | 0.70 | 0.47 | 1.18 | -0.11 | 0.14 | 0.04 | 4.09 | 3.57 | 3.50 | -0.18 | -0.14 | 0.06 | 1.514 | 1.229 | 140.74 | 22.7 |
| 11.4 | 0.53 | 0.44 | 1.18 | -0.03 | 0.18 | 0.00 | 4.02 | 3.50 | 3.53 | -0.21 | -0.06 | 0.07 | 1.495 | 1.231 | 142.26 | 22.9 |
| 11.5 | 0.44 | 0.37 | 1.13 | 0.03 | 0.12 | 0.00 | 3.90 | 3.47 | 3.56 | -0.14 | 0.04 | 0.07 | 1.475 | 1.235 | 143.99 | 23.0 |
| 11.6 | 0.35 | 0.29 | 1.10 | -0.01 | 0.03 | -0.03 | 3.85 | 3.39 | 3.62 | -0.08 | 0.01 | 0.08 | 1.457 | 1.243 | 146.10 | 23.3 |
| 11.7 | 0.19 | 0.25 | 1.01 | -0.05 | 0.02 | -0.04 | 3.75 | 3.32 | 3.74 | -0.09 | -0.05 | 0.07 | 1.435 | 1.255 | 148.80 | 23.7 |
| 11.8 | 0.12 | 0.23 | 0.81 | -0.05 | 0.07 | -0.09 | 3.56 | 3.27 | 3.81 | -0.12 | -0.08 | 0.08 | 1.406 | 1.261 | 150.79 | 23.9 |
| 11.9 | 0.15 | 0.17 | 0.61 | -0.02 | 0.11 | -0.15 | 3.42 | 3.23 | 3.76 | -0.12 | -0.04 | 0.02 | 1.377 | 1.259 | 151.87 | 24.0 |
| 12.0 | 0.25 | 0.15 | 0.51 | -0.01 | 0.11 | -0.12 | 3.38 | 3.14 | 3.67 | -0.10 | -0.02 | -0.09 | 1.362 | 1.247 | 151.69 | 23.7 |
| 12.1 | 0.24 | 0.16 | 0.41 | -0.03 | 0.13 | -0.01 | 3.45 | 3.12 | 3.65 | -0.10 | 0.03 | -0.10 | 1.358 | 1.254 | 153.78 | 23.9 |
| 12.2 | 0.13 | 0.14 | 0.29 | -0.03 | 0.07 | 0.03 | 3.48 | 3.13 | 3.57 | -0.12 | 0.06 | -0.02 | 1.339 | 1.267 | 156.69 | 24.3 |
| 12.3 | 0.02 | 0.08 | 0.27 | 0.00 | 0.04 | -0.01 | 3.44 | 3.12 | 3.49 | -0.14 | 0.03 | 0.01 | 1.318 | 1.271 | 158.43 | 24.6 |
| 12.4 | -0.07 | 0.01 | 0.23 | 0.04 | 0.06 | -0.05 | 3.38 | 3.10 | 3.54 | -0.13 | 0.02 | -0.01 | 1.304 | 1.281 | 161.02 | 25.0 |
| 12.5 | -0.14 | -0.03 | 0.03 | 0.05 | 0.08 | -0.03 | 3.32 | 3.02 | 3.54 | -0.09 | 0.04 | -0.04 | 1.275 | 1.292 | 163.72 | 25.5 |
| 12.6 | -0.22 | -0.01 | -0.10 | 0.04 | 0.04 | -0.01 | 3.25 | 3.05 | 3.40 | -0.08 | 0.08 | -0.05 | 1.250 | 1.294 | 165.24 | 25.8 |
| 12.7 | -0.28 | -0.12 | -0.14 | 0.06 | -0.01 | 0.03 | 3.15 | 3.07 | 3.29 | -0.06 | 0.07 | -0.05 | 1.224 | 1.295 | 166.71 | 26.1 |
| 12.8 | -0.32 | -0.22 | -0.15 | 0.04 | -0.05 | 0.06 | 3.09 | 3.03 | 3.25 | -0.02 | 0.05 | -0.01 | 1.205 | 1.296 | 168.19 | 26.3 |
| 12.9 | -0.37 | -0.32 | -0.24 | 0.00 | -0.09 | 0.02 | 3.01 | 2.96 | 3.22 | -0.02 | -0.04 | 0.06 | 1.177 | 1.301 | 170.11 | 26.8 |
| 13.0 | -0.40 | -0.34 | -0.32 | -0.01 | 0.02 | -0.04 | 2.93 | 2.88 | 3.16 | -0.04 | -0.14 | 0.03 | 1.153 | 1.297 | 170.86 | 27.0 |
| 13.1 | -0.41 | -0.40 | -0.40 | -0.01 | 0.13 | -0.03 | 2.84 | 2.86 | 3.07 | -0.04 | -0.08 | -0.01 | 1.129 | 1.296 | 172.04 | 27.3 |
| 13.2 | -0.40 | -0.45 | -0.47 | -0.02 | 0.13 | -0.01 | 2.82 | 2.78 | 2.98 | -0.04 | 0.00 | 0.00 | 1.107 | 1.291 | 172.73 | 27.5 |
| 13.3 | -0.44 | -0.51 | -0.47 | -0.02 | 0.13 | -0.04 | 2.76 | 2.78 | 2.86 | -0.07 | 0.02 | 0.02 | 1.087 | 1.288 | 173.59 | 27.7 |
| 13.4 | -0.42 | -0.66 | -0.45 | 0.01 | 0.12 | -0.07 | 2.75 | 2.70 | 2.86 | -0.07 | 0.08 | 0.00 | 1.074 | 1.289 | 175.12 | 28.1 |
| 13.5 | -0.54 | -0.73 | -0.55 | 0.00 | 0.07 | -0.07 | 2.79 | 2.51 | 2.87 | -0.05 | 0.10 | -0.05 | 1.045 | 1.303 | 178.25 | 29.0 |
| 14.0 | -0.71 | -0.72 | -0.83 | 0.04 | -0.11 | 0.07 | 2.32 | 2.23 | 2.28 | -0.03 | 0.07 | -0.04 | 0.906 | 1.255 | 178.14 | 30.4 |
| 14.5 | -0.73 | -0.80 | -0.66 | 0.03 | 0.02 | -0.03 | 1.92 | 1.85 | 1.92 | -0.01 | 0.00 | -0.02 | 0.807 | 1.176 | 172.89 | 30.6 |
| 15.0 | -0.79 | -0.69 | -0.70 | 0.04 | -0.05 | -0.02 | 1.68 | 1.49 | 1.62 | -0.03 | 0.04 | 0.00 | 0.717 | 1.114 | 169.34 | 31.5 |
| 15.5 | -0.68 | -0.61 | -0.60 | 0.02 | 0.00 | 0.01 | 1.37 | 1.32 | 1.37 | -0.02 | 0.01 | -0.02 | 0.657 | 1.031 | 161.92 | 31.0 |
| 16.0 | -0.55 | -0.56 | -0.56 | 0.00 | -0.03 | 0.01 | 1.13 | 1.10 | 1.22 | -0.01 | 0.00 | 0.01 | 0.600 | 0.958 | 155.31 | 31.0 |
| 16.5 | -0.42 | -0.40 | -0.43 | 0.00 | -0.01 | -0.01 | 0.97 | 1.03 | 0.99 | 0.00 | 0.02 | -0.01 | 0.575 | 0.866 | 144.76 | 28.8 |
| 17.0 | -0.34 | -0.33 | -0.37 | 0.01 | -0.01 | 0.01 | 0.85 | 0.82 | 0.87 | 0.01 | 0.00 | 0.00 | 0.533 | 0.793 | 136.67 | 28.5 |
| 17.5 | -0.16 | -0.17 | -0.18 | -0.01 | -0.01 | 0.00 | 0.80 | 0.77 | 0.75 | -0.01 | -0.02 | 0.01 | 0.556 | 0.693 | 122.97 | 23.4 |
| 18.0 | -0.15 | -0.12 | -0.17 | 0.00 | 0.00 | 0.01 | 0.73 | 0.72 | 0.73 | 0.00 | 0.00 | 0.02 | 0.545 | 0.667 | 121.73 | 23.0 |
| 18.5 | -0.09 | -0.09 | -0.04 | 0.01 | 0.01 | 0.01 | 0.68 | 0.63 | 0.62 | -0.01 | 0.00 | 0.00 | 0.536 | 0.601 | 112.78 | 21.2 |
| 19.0 | -0.03 | 0.00 | 0.03 | 0.00 | 0.01 | 0.00 | 0.63 | 0.63 | 0.62 | -0.01 | -0.01 | 0.02 | 0.560 | 0.559 | 107.59 | 18.4 |
| 19.5 | 0.01 | 0.03 | 0.06 | 0.00 | 0.00 | -0.01 | 0.57 | 0.58 | 0.61 | 0.00 | 0.00 | -0.01 | 0.558 | 0.526 | 103.98 | 17.5 |
| 20.0 | 0.05 | 0.03 | 0.05 | 0.00 | 0.01 | 0.00 | 0.54 | 0.55 | 0.57 | 0.00 | 0.02 | 0.00 | 0.547 | 0.504 | 102.20 | 17.4 |
| 20.5 | 0.08 | 0.07 | 0.06 | 0.00 | 0.00 | 0.00 | 0.49 | 0.48 | 0.47 | 0.01 | 0.02 | 0.00 | 0.528 | 0.456 | 94.68 | 17.0 |
| 21.0 | 0.12 | 0.08 | 0.13 | -0.02 | -0.01 | 0.00 | 0.44 | 0.44 | 0.42 | 0.01 | 0.01 | 0.00 | 0.528 | 0.411 | 87.58 | 15.7 |
| 21.5 | 0.15 | 0.13 | 0.18 | -0.02 | -0.02 | 0.00 | 0.38 | 0.35 | 0.37 | -0.01 | 0.00 | 0.00 | 0.525 | 0.349 | 76.11 | 14.3 |
| 22.0 | 0.20 | 0.19 | 0.22 | 0.00 | 0.00 | 0.00 | 0.33 | 0.30 | 0.32 | -0.02 | -0.01 | 0.01 | 0.540 | 0.294 | 65.46 | 12.2 |
| 22.5 | 0.26 | 0.25 | 0.28 | -0.01 | -0.01 | 0.00 | 0.27 | 0.26 | 0.29 | -0.01 | 0.00 | 0.00 | 0.566 | 0.241 | 55.04 | 9.8 |
| 23.0 | 0.32 | 0.32 | 0.33 | 0.00 | 0.00 | 0.00 | 0.25 | 0.23 | 0.25 | -0.01 | -0.01 | 0.00 | 0.603 | 0.202 | 47.10 | 7.6 |
| 23.5 | 0.38 | 0.37 | 0.39 | 0.00 | 0.00 | 0.00 | 0.23 | 0.21 | 0.23 | -0.01 | 0.00 | 0.00 | 0.640 | 0.176 | 41.92 | 5.9 |
| 24.0 | 0.45 | 0.44 | 0.44 | 0.00 | 0.00 | 0.00 | 0.21 | 0.20 | 0.20 | -0.01 | -0.01 | 0.00 | 0.683 | 0.149 | 36.18 | 4.3 |
| 24.5 | 0.52 | 0.51 | 0.52 | -0.01 | 0.00 | 0.00 | 0.24 | 0.22 | 0.19 | -0.01 | 0.00 | 0.00 | 0.732 | 0.147 | 36.61 | 3.1 |
| 25.0 | 0.50 | 0.49 | 0.57 | -0.01 | 0.00 | 0.00 | 0.25 | 0.24 | 0.21 | -0.01 | -0.01 | 0.00 | 0.740 | 0.158 | 40.08 | 3.1 |

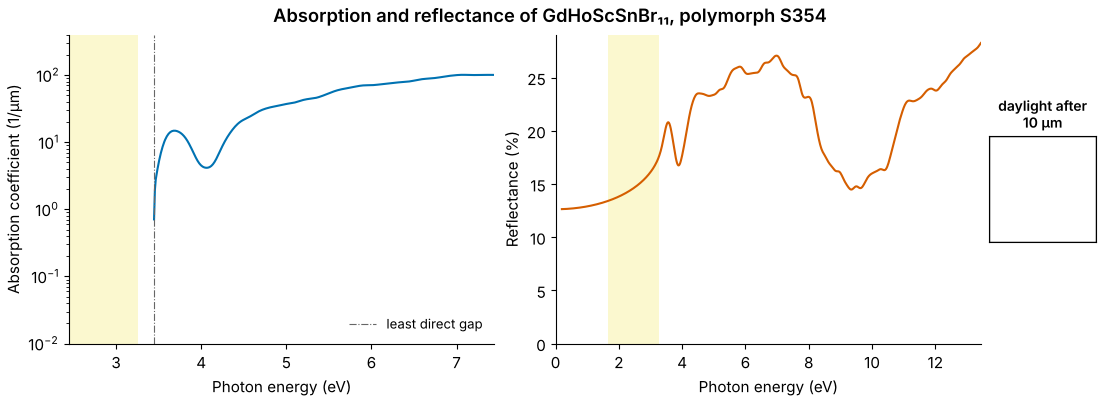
The absorption coefficient of the mean permittivity (left), and the reflectance face on as a mean over polarisations, smoothed by 0.05 eV (middle), moved up by 0.58 eV to HSE06's gap. Yellow marks the visible range. The square is the colour of daylight after 10 µm of the crystal, with no loss to reflection.

Daylight that has passed 10 µm of the crystal has the CIELAB coordinates L* 100, a* 0, b* 0, which is colourless. With no shift it has L* 100, a* -6, b* 11, which is pale yellow-green. Daylight and the eye are the CIE's standards, D65 and the observer of 1931. Excitons, which are left out, absorb below the gap, and so could colour it.

These are the most prominent peaks of the mean ε₂ between bands below 13 eV, after smoothing by 0.1 eV. The shares are those of the transitions within 0.25 eV of each, by the shells on which they start and end.

| Energy (eV) | ε₂ | Largest shares |
| --- | --- | --- |
| 3.68 | 1.66 | Br p → Sc d 58% and Sn s → Sc d 14% |
| 6.78 | 5.62 | Br p → Ho d 23%, Br p → Sc d 15% and Br p → Gd d 14% |
| 11.00 | 3.93 | Br p → Br d 25%, Br p → Br p 19% and Br p → Ho p 10% |

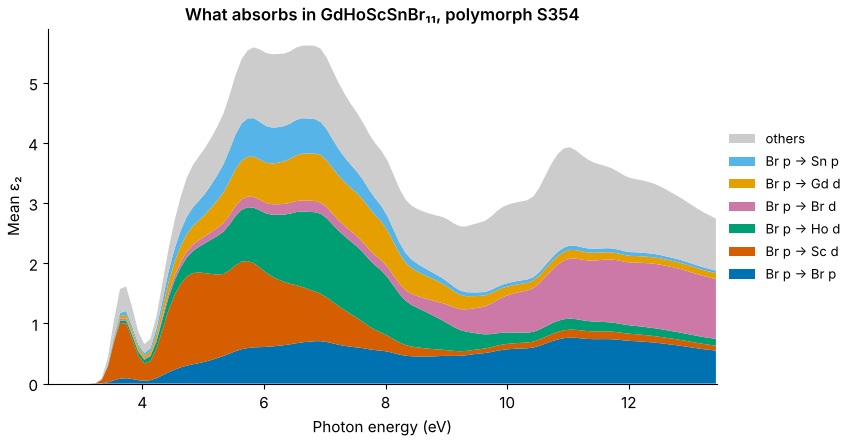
The mean ε₂, moved up by 0.58 eV to HSE06's gap, smoothed by 0.1 eV and split by the shells on which its transitions start and end. The shares are those at the coarser mesh's points, by the states' weights in the atoms' spheres.

#### Energy loss and films

A fast electron loses energy in proportion to −Im(1/ε), which peaks at a plasmon, where ε₁ passes through zero. A peak at which ε₁ stays far from zero comes from transitions between bands, and the main plasmon can lie above the range shown. Local fields, which are left out, move such peaks, and transitions above 30 eV count here only by their static part.

A free-standing film of thickness d passes the share |(1 − r²) e^(iδ) / (1 − r² e^(2iδ))|² of the light, with r = (√ε − 1)/(√ε + 1) and δ = 2π √ε d/λ. The table gives it in %, for the mean permittivity.

| Wavelength (nm) | 50 nm | 200 nm | 1000 nm |
| --- | --- | --- | --- |
| 193 | 1.3 | 0.0 | 0.0 |
| 248 | 10.4 | 0.0 | 0.0 |
| 355 | 50.6 | 31.1 | 0.8 |
| 405 | 53.3 | 58.8 | 58.2 |
| 486 | 55.4 | 86.1 | 69.1 |
| 589 | 60.9 | 57.0 | 57.5 |
| 656 | 64.6 | 65.1 | 61.8 |
| 1064 | 80.8 | 80.8 | 100.0 |
| 1550 | 89.6 | 60.2 | 72.4 |
| 2500 | 95.6 | 66.4 | 68.3 |

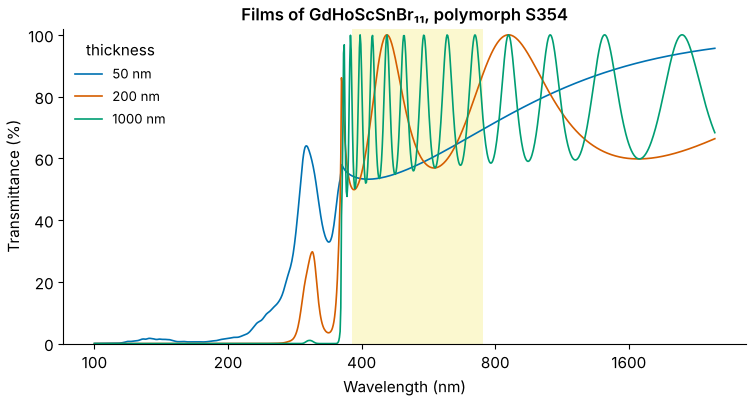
The transmittance of free-standing films of fine grains, with their interference fringes, moved up by 0.58 eV to HSE06's gap. Yellow marks the visible range.

#### Refractive index

Under the gap the principal indices are the roots of the tensor's eigenvalues, and the birefringence is the greatest less the least. The lattice's part, which lowers the index in the infrared, is left out.

| Wavelength (nm) | Least | Middle | Greatest | Mean | Birefringence |
| --- | --- | --- | --- | --- | --- |
| 405 | 2.227 | 2.408 | 2.444 | 2.360 | 0.217 |
| 486 | 2.154 | 2.278 | 2.318 | 2.250 | 0.164 |
| 589 | 2.112 | 2.215 | 2.256 | 2.194 | 0.144 |
| 656 | 2.096 | 2.192 | 2.233 | 2.174 | 0.137 |
| 1064 | 2.059 | 2.142 | 2.182 | 2.128 | 0.124 |
| 1550 | 2.047 | 2.127 | 2.168 | 2.114 | 0.120 |
| 2500 | 2.042 | 2.120 | 2.160 | 2.107 | 0.118 |
| 5000 | 2.039 | 2.116 | 2.156 | 2.104 | 0.117 |

The Abbe number is (n₅₈₉ − 1)/(n₄₈₆ − n₆₅₆) = 1.1940/0.07652 = 16. Infrared phonons and excitons, which are missing, would both lower it.

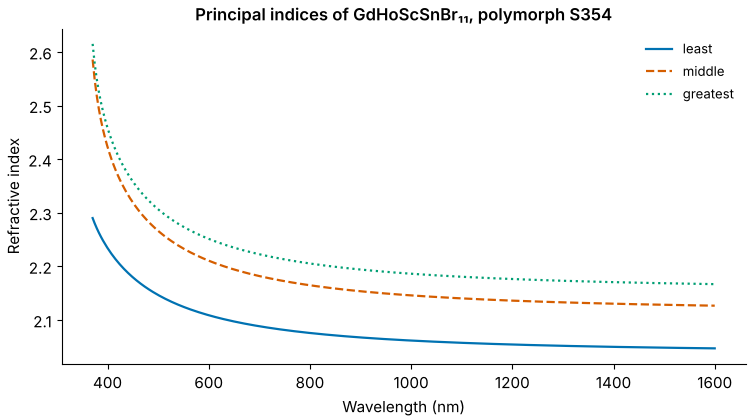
The three principal refractive indices where the crystal doesn't absorb by direct transitions, moved up by 0.58 eV to HSE06's gap. The lattice's part is left out.

Up to 2.58 eV the mean permittivity fits Sellmeier's form n² = 2.5862 + 1.8375 λ²/(λ² − 0.06131), with λ in µm, and misses by 5.2e-04 as a root mean square. From it come the group index, n − λ dn/dλ, and the dispersion of the group velocity, λ³/(2πc²) d²n/dλ². The lattice's part, which turns the dispersion negative in the infrared, is left out.

| Wavelength (nm) | Index | Group index | Dispersion (fs²/mm) |
| --- | --- | --- | --- |
| 486 | 2.251 | 2.638 | 1407 |
| 589 | 2.195 | 2.413 | 856 |
| 656 | 2.175 | 2.338 | 683 |
| 1064 | 2.128 | 2.180 | 316 |
| 1550 | 2.115 | 2.138 | 198 |
| 2500 | 2.108 | 2.116 | 117 |

#### As a solar absorber

A film of thickness d with a mirror behind it absorbs the share 1 − exp(−2αd) of each energy in the standard spectrum AM1.5G (ASTM G173, 1000 W/m²), which gives its short-circuit current J. Its dark current is taken as the emission of a perfect absorber with its gap of 3.0467 eV, without spin–orbit coupling, at 300 K: J₀ = 2πq (kT)³ (x² + 2x + 2) exp(−x)/(h³c²) = 2.54e-45 mA/cm², with q the electron's charge and x the gap over kT. So a weak edge lowers the current, and isn't allowed to raise the open-circuit voltage, V = kT ln(J/J₀ + 1)/q. The efficiency is the greatest power on the diode's curve, J × V × the fill factor, over the sunlight's. All the sunlight above the gap would give 1.6 mA/cm² and 4.1%, which is Shockley and Queisser's limit. Defects, reflection and transport are left out.

| Thickness (nm) | J (mA/cm²) | Share of the light above the gap (%) | V (V) | Fill factor | Efficiency (%) |
| --- | --- | --- | --- | --- | --- |
| 50 | 0.31 | 19 | 2.624 | 0.945 | 0.8 |
| 100 | 0.42 | 26 | 2.632 | 0.945 | 1.0 |
| 200 | 0.48 | 30 | 2.636 | 0.945 | 1.2 |
| 500 | 0.51 | 32 | 2.637 | 0.945 | 1.3 |
| 1000 | 0.52 | 32 | 2.638 | 0.945 | 1.3 |
| 2000 | 0.52 | 32 | 2.638 | 0.945 | 1.3 |
| 5000 | 0.52 | 32 | 2.638 | 0.945 | 1.3 |

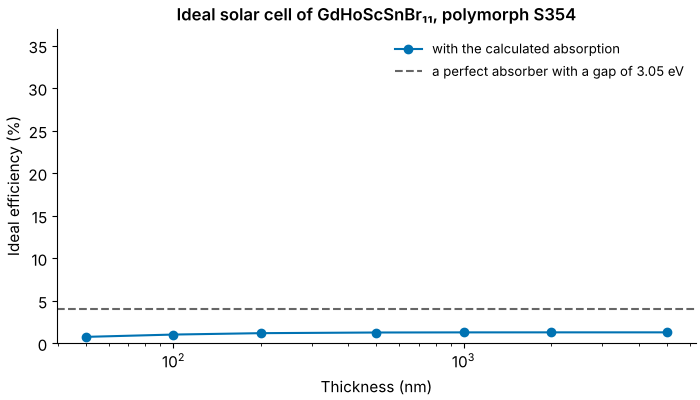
An ideal solar cell's efficiency against the film's thickness, with two passes of the light and a perfect absorber's dark current.

#### Error bars

Each value was found again from the coarser mesh's spectrum, and with the gap raised by its own error bar. Its error bar is the root of the sum of the two changes' squares. That covers the sampling of the Brillouin zone alone. The last column has each value with r²SCAN+rVV10+U's own gap, and so shows how much it hangs on the functional. Neither covers excitons, local fields or the lattice's motion.

|  | Finer mesh | Coarser mesh | Gap raised by its error bar | ± | With no shift |
| --- | --- | --- | --- | --- | --- |
| Mean electronic permittivity after the shift | 4.423 | 4.438 | 4.255 | 0.168 | 4.724 |
| Least principal permittivity | 4.153 | 4.154 | 4.008 | 0.146 | 4.412 |
| Greatest principal permittivity | 4.644 | 4.688 | 4.460 | 0.189 | 4.975 |
| Mean index at 589 nm | 2.1940 | 2.1983 | 2.1369 | 0.0573 | 2.3074 |
| Birefringence at 589 nm without local fields | 0.1438 | 0.1563 | 0.1302 | 0.0185 | 0.1773 |
| Abbe number | 15.6 | 15.5 | 19.3 | 3.7 | 9.5 |
| Energy at which absorption first reaches 1 per µm (eV) | 3.448 | 3.446 | 3.827 | 0.379 | 2.869 |
| Absorption 0.5 eV above the least direct gap (1/µm) | 5.62 | 6.80 | 6.19 | 1.32 | 4.72 |
| Absorption 1 eV above the least direct gap (1/µm) | 19.56 | 18.20 | 21.32 | 2.22 | 16.89 |
| Ideal solar efficiency of a 500 nm film (%) | 1.28 | 1.29 | 0.17 | 1.11 | 5.12 |
| Ideal solar efficiency of a 2 µm film (%) | 1.30 | 1.30 | 0.18 | 1.12 | 5.22 |
| Solar limit of a perfect absorber with the same gap (%) | 4.07 | 4.07 | 1.58 | 2.49 | 13.26 |
| Reflectance at 589 nm (%) | 13.97 | 14.03 | 13.13 | 0.84 | 15.62 |

The error bar of HSE06's gaps is the 0.3802 eV between its two meshes, and covers the mesh alone.

#### Limits

The least gap is 0.40 eV under the least direct one, and absorption between the two, which needs a phonon, a turned spin or both, is left out.

The filling of the f shell comes from one start, and other fillings weren't searched here.

The shift rests on HSE06. Another hybrid can give another gap, which the error bars don't cover.

Local fields differ between the axes, so they can change the birefringence by far more than its error bar here. A self-consistent response to a field includes them, and this spectrum doesn't.

Gaussians at a few k-points give the absorption just above the edge as separate bumps, and what they spill under the least direct gap is cut from ε₂ but kept in ε₁. So the onset and any thin film's efficiency are rough.

Transitions within an open shell (d–d or f–f), which are weak but can set a crystal's colour, aren't described by independent electrons. Nor are the multiplets and the pull of a hole left in such a shell, so an edge that starts on one is rough.



Further known sources of error: the limited number of empty bands.

## Carrier masses of GdHoScSnBr11 (S354)

The bands are VASP's, in r²SCAN, with a Hubbard U where the polymorph has one.

The values are those of state S354, which stands for the polymorph.

### The bands

The cell, in Å, is the one relaxed in r²SCAN+rVV10, with 30 atoms. Tensors below are in its Cartesian frame, directions in square brackets are the nearest short multiples of its vectors, within 8°, and k-points are fractions of its reciprocal vectors.

```
    6.7266    -0.0123     0.0021
    2.3504     7.5765     0.0002
    3.0136     1.3479    17.7092
```

The density was found in r²SCAN+U without spin–orbit coupling, in VASP, with plane waves to 500 eV on a 4×4×2 mesh. rVV10, which serves the forces, is left out. U − J is 5.2 eV on Gd f, as fixed by linear response in this compound. The moments were started parallel, which needn't be the lowest order, and the cell ended with 14.0 μB. That state is kept at every temperature. That parts the two spins' edges by 3 meV for holes and 227 meV for electrons. Once heat disorders the moments both spins would count alike, which can double a band's effective density of states and add up to (k/e) ln 2 to the size of its Seebeck coefficient.

VASP printed these iterations, with the energy, its change and the residuals:

```
       N       E                     dE             d eps       ncg     rms          rms(c)
DAV:   1     0.307120851846E+04    0.30712E+04   -0.93878E+04 20740   0.416E+03
DAV:   2     0.399423266223E+03   -0.26718E+04   -0.24610E+04 27120   0.131E+03
DAV:   3    -0.454930042024E+03   -0.85435E+03   -0.80892E+03 27150   0.384E+02
DAV:   4    -0.600374150000E+03   -0.14544E+03   -0.14190E+03 27200   0.187E+02
DAV:   5    -0.619107676167E+03   -0.18734E+02   -0.18455E+02 27190   0.690E+01
DAV:   6    -0.622188847333E+03   -0.30812E+01   -0.30378E+01 27200   0.304E+01    0.111E+02
DAV:   7    -0.569072333966E+03    0.53117E+02   -0.30975E+01 23020   0.611E+01    0.645E+01
DAV:   8    -0.569486603855E+03   -0.41427E+00   -0.13741E+01 26400   0.164E+01    0.727E+01
DAV:   9    -0.570186505804E+03   -0.69990E+00   -0.24652E+00 25880   0.101E+01    0.100E+02
DAV:  10    -0.568885241236E+03    0.13013E+01   -0.13445E+01 24480   0.182E+01    0.429E+01
DAV:  11    -0.569296074768E+03   -0.41083E+00   -0.35480E+00 26370   0.113E+01    0.491E+01
DAV:  12    -0.569416721437E+03   -0.12065E+00   -0.72342E-01 26320   0.368E+00    0.295E+01
DAV:  13    -0.569385529759E+03    0.31192E-01   -0.17812E-01 26900   0.282E+00    0.238E+01
DAV:  14    -0.569372858385E+03    0.12671E-01   -0.81363E-02 26720   0.131E+00    0.160E+01
DAV:  15    -0.569368201553E+03    0.46568E-02   -0.49497E-02 26670   0.115E+00    0.856E+00
DAV:  16    -0.569369537868E+03   -0.13363E-02   -0.21329E-02 26600   0.651E-01    0.164E+00
DAV:  17    -0.569370021319E+03   -0.48345E-03   -0.10074E-02 26960   0.543E-01    0.397E-01
DAV:  18    -0.569370373509E+03   -0.35219E-03   -0.44882E-03 26770   0.300E-01    0.229E-01
DAV:  19    -0.569370548683E+03   -0.17517E-03   -0.28696E-03 26590   0.274E-01    0.781E-01
DAV:  20    -0.569370748566E+03   -0.19988E-03   -0.15966E-03 25380   0.184E-01    0.587E-01
DAV:  21    -0.569370817836E+03   -0.69270E-04   -0.86674E-04 21900   0.154E-01    0.194E-01
DAV:  22    -0.569370855653E+03   -0.37818E-04   -0.44260E-04 17650   0.117E-01    0.736E-02
DAV:  23    -0.569370879349E+03   -0.23696E-04   -0.22479E-04 15060   0.108E-01    0.447E-02
DAV:  24    -0.569370891826E+03   -0.12477E-04   -0.12678E-04 13990   0.849E-02    0.416E-02
DAV:  25    -0.569370898642E+03   -0.68157E-05   -0.70967E-05 12890   0.790E-02    0.414E-02
DAV:  26    -0.569370903165E+03   -0.45236E-05   -0.45420E-05 12780   0.692E-02
   1 F= -.56937090E+03 E0= -.56937090E+03  d E =-.535374E-31  mag=    14.0000
```

Transport needs the bands' slopes within a few kT of each edge, which a uniform mesh smooths over where a valley is narrow. So the levels were found on a 6×6×4 mesh. No band bends sharply enough near an edge to need a finer spacing there. The mesh has 76 distinct k-points. 19 valence and 21 conduction levels come within 1.2 eV of the edges, and BoltzTraP2 fitted each by a Fourier series that reaches 131 Å in real space. The density, the levels and the fit took 5768 s on 60 CPUs (AMD EPYC).

These are the levels in eV that VASP returned at those k-points, beginning with the nearest to either edge. V1 is the highest valence level and C1 the lowest conduction level.

| k | V3 | V2 | V1 | C1 | C2 | C3 |
| --- | --- | --- | --- | --- | --- | --- |
| (0, 0.5, 0) | 1.2084 | 1.2831 | 1.2864 | 4.1697 | 4.1882 | 4.2111 |
| (0.5, 0, 0.5) | 0.7337 | 0.8902 | 0.8902 | 3.7741 | 3.8727 | 4.0008 |
| (0.5, 0, 0.25) | 0.7508 | 0.8668 | 0.8672 | 3.7767 | 3.8690 | 4.0112 |
| (0.5, 0, 0) | 0.7793 | 0.8318 | 0.8322 | 3.7795 | 3.8651 | 4.0250 |
| (0, 0.5, 0.25) | 1.2117 | 1.2766 | 1.2792 | 4.1704 | 4.1883 | 4.2102 |
| (0.167, 0.5, 0) | 1.1891 | 1.2687 | 1.2718 | 4.1657 | 4.1860 | 4.2039 |
| (0, 0.5, 0.5) | 1.2159 | 1.2692 | 1.2709 | 4.1728 | 4.1897 | 4.2085 |
| (0.167, 0.5, −0.25) | 1.1925 | 1.2623 | 1.2647 | 4.1636 | 4.1817 | 4.2067 |
| (0.167, 0.5, 0.25) | 1.1935 | 1.2608 | 1.2634 | 4.1704 | 4.1888 | 4.2023 |
| (0.167, 0.5, 0.5) | 1.1980 | 1.2534 | 1.2551 | 4.1690 | 4.1849 | 4.2049 |
| (0.333, 0, 0.5) | 0.7165 | 0.9166 | 0.9171 | 3.8246 | 3.9584 | 4.0016 |
| (0.333, 0.5, 0) | 1.1547 | 1.2314 | 1.2341 | 4.1427 | 4.1565 | 4.1895 |
| (0.333, 0, −0.25) | 0.7333 | 0.8931 | 0.8940 | 3.8262 | 3.9548 | 4.0153 |
| (0.333, 0, 0.25) | 0.7528 | 0.8883 | 0.8890 | 3.8297 | 3.9530 | 4.0090 |
| (0.333, 0, 0) | 0.7835 | 0.8503 | 0.8514 | 3.8314 | 3.9496 | 4.0250 |
| (0.333, 0.5, 0.25) | 1.1572 | 1.2248 | 1.2272 | 4.1425 | 4.1558 | 4.1917 |
| (0.333, 0.5, −0.25) | 1.1599 | 1.2231 | 1.2251 | 4.1419 | 4.1544 | 4.1920 |
| (0.333, 0.5, 0.5) | 1.1636 | 1.2153 | 1.2170 | 4.1423 | 4.1542 | 4.1929 |
| (0.5, 0.5, 0) | 1.1463 | 1.2003 | 1.2029 | 4.1249 | 4.1360 | 4.1888 |
| (0.5, 0.167, −0.25) | 0.8821 | 0.9345 | 0.9365 | 3.8580 | 3.9784 | 4.0566 |
| (0.5, 0.167, 0) | 0.8901 | 0.9168 | 0.9193 | 3.8582 | 3.9761 | 4.0591 |
| (0.5, 0.167, 0.5) | 0.8710 | 0.9508 | 0.9528 | 3.8601 | 3.9761 | 4.0471 |
| (0.5, 0.167, 0.25) | 0.8745 | 0.9380 | 0.9404 | 3.8603 | 3.9736 | 4.0495 |
| (0.5, 0.5, 0.25) | 1.1495 | 1.1928 | 1.1950 | 4.1248 | 4.1349 | 4.1868 |
| (0.5, 0.5, 0.5) | 1.1546 | 1.1834 | 1.1852 | 4.1248 | 4.1339 | 4.1854 |
| (0.167, −0.333, 0) | 1.1044 | 1.1775 | 1.1805 | 4.0954 | 4.1444 | 4.1599 |
| (0.167, −0.333, 0.25) | 1.1098 | 1.1767 | 1.1800 | 4.1076 | 4.1486 | 4.1523 |
| (0.167, −0.333, −0.25) | 1.1018 | 1.1767 | 1.1790 | 4.1032 | 4.1448 | 4.1538 |
| (0.167, −0.333, 0.5) | 1.1070 | 1.1760 | 1.1785 | 4.1237 | 4.1388 | 4.1510 |
| (0, 0.333, −0.25) | 1.1230 | 1.1744 | 1.1777 | 4.1288 | 4.1433 | 4.1605 |
| (0, 0.333, 0) | 1.1175 | 1.1728 | 1.1760 | 4.1288 | 4.1492 | 4.1584 |
| (0, 0.333, 0.5) | 1.1218 | 1.1734 | 1.1758 | 4.1339 | 4.1464 | 4.1550 |
| (0.333, −0.167, 0.25) | 0.8866 | 0.9640 | 0.9658 | 3.8849 | 4.0213 | 4.0544 |
| (0.333, −0.167, 0) | 0.8858 | 0.9524 | 0.9547 | 3.8859 | 4.0132 | 4.0626 |
| (0, 0.333, 0.25) | 1.1162 | 1.1719 | 1.1743 | 4.1337 | 4.1526 | 4.1538 |
| (0.333, −0.167, 0.5) | 0.8648 | 0.9839 | 0.9856 | 3.8887 | 4.0099 | 4.0528 |
| (0.333, −0.167, −0.25) | 0.8621 | 0.9742 | 0.9764 | 3.8900 | 4.0018 | 4.0616 |
| (0.167, 0.333, −0.25) | 1.1047 | 1.1525 | 1.1557 | 4.1315 | 4.1422 | 4.1627 |
| (0.167, 0.333, 0.5) | 1.1009 | 1.1529 | 1.1554 | 4.1331 | 4.1430 | 4.1626 |
| (0.167, 0.333, 0) | 1.0966 | 1.1520 | 1.1552 | 4.1387 | 4.1489 | 4.1511 |
| (0.167, 0.333, 0.25) | 1.0928 | 1.1523 | 1.1548 | 4.1423 | 4.1487 | 4.1497 |
| (0.333, −0.333, 0) | 1.0752 | 1.1508 | 1.1535 | 4.0382 | 4.1181 | 4.1503 |
| (0.333, −0.333, 0.25) | 1.0821 | 1.1477 | 1.1508 | 4.0475 | 4.1234 | 4.1514 |
| (0.333, −0.333, −0.25) | 1.0728 | 1.1484 | 1.1507 | 4.0509 | 4.1178 | 4.1242 |
| (0.333, −0.333, 0.5) | 1.0797 | 1.1454 | 1.1481 | 4.0644 | 4.1191 | 4.1231 |
| (0.333, 0.167, 0.5) | 0.8547 | 0.9791 | 0.9815 | 3.9375 | 4.0435 | 4.0625 |
| (0.333, 0.333, 0.25) | 1.0666 | 1.1183 | 1.1212 | 4.1017 | 4.1286 | 4.1538 |
| (0.333, 0.333, 0.5) | 1.0732 | 1.1183 | 1.1209 | 4.1091 | 4.1282 | 4.1594 |
| (0.333, 0.167, −0.25) | 0.8661 | 0.9625 | 0.9649 | 3.9396 | 4.0492 | 4.0527 |
| (0.333, 0.167, 0.25) | 0.8711 | 0.9566 | 0.9595 | 3.9405 | 4.0490 | 4.0591 |
| (0.333, 0.333, 0) | 1.0742 | 1.1157 | 1.1189 | 4.1035 | 4.1336 | 4.1461 |
| (0.333, 0.333, −0.25) | 1.0816 | 1.1147 | 1.1177 | 4.1123 | 4.1325 | 4.1453 |
| (0.167, 0, 0.5) | 0.7276 | 0.9689 | 0.9702 | 3.9428 | 4.0089 | 4.0833 |
| (0.333, 0.167, 0) | 0.8922 | 0.9301 | 0.9328 | 3.9428 | 4.0480 | 4.0597 |
| (0.5, 0.333, 0) | 1.0681 | 1.1074 | 1.1101 | 4.0406 | 4.1100 | 4.1427 |
| (0.5, 0.333, 0.25) | 1.0660 | 1.1047 | 1.1072 | 4.0470 | 4.1068 | 4.1210 |
| (0.5, 0.333, −0.25) | 1.0759 | 1.1034 | 1.1063 | 4.0522 | 4.1156 | 4.1330 |
| (0.5, 0.333, 0.5) | 1.0740 | 1.1006 | 1.1033 | 4.0617 | 4.1109 | 4.1119 |
| (0.167, 0, −0.25) | 0.7652 | 0.9320 | 0.9337 | 3.9576 | 4.0206 | 4.0462 |
| (0.167, 0, 0.25) | 0.7543 | 0.9388 | 0.9400 | 3.9586 | 4.0179 | 4.0538 |
| (0, 0, 0.5) | 0.7533 | 0.9954 | 0.9971 | 3.9789 | 4.0135 | 4.1307 |
| (0.167, 0, 0) | 0.8228 | 0.8733 | 0.8742 | 3.9825 | 4.0218 | 4.0310 |
| (0.167, −0.167, 0.25) | 0.8921 | 1.0020 | 1.0040 | 3.9934 | 4.0599 | 4.0939 |
| (0.167, −0.167, 0.5) | 0.8723 | 1.0221 | 1.0242 | 3.9953 | 4.0574 | 4.0845 |
| (0, 0, 0.25) | 0.7772 | 0.9561 | 0.9579 | 3.9958 | 4.0237 | 4.1099 |
| (0.167, −0.167, 0) | 0.9101 | 0.9728 | 0.9750 | 4.0032 | 4.0715 | 4.0740 |
| (0.167, −0.167, −0.25) | 0.8814 | 1.0016 | 1.0040 | 4.0080 | 4.0599 | 4.0689 |
| (0, 0.167, 0.5) | 0.8934 | 1.0394 | 1.0419 | 4.0334 | 4.0573 | 4.1248 |
| (0, 0, 0) | 0.8544 | 0.8682 | 0.8689 | 4.0204 | 4.0353 | 4.0844 |
| (0.167, 0.167, 0.5) | 0.8752 | 1.0242 | 1.0269 | 4.0218 | 4.0516 | 4.1275 |
| (0.167, 0.167, −0.25) | 0.8959 | 0.9993 | 1.0018 | 4.0301 | 4.0576 | 4.1128 |
| (0, 0.167, −0.25) | 0.9084 | 1.0154 | 1.0177 | 4.0373 | 4.0614 | 4.1250 |
| (0.167, 0.167, 0.25) | 0.8820 | 0.9996 | 1.0024 | 4.0381 | 4.0607 | 4.1027 |
| (0, 0.167, 0.25) | 0.9025 | 1.0098 | 1.0127 | 4.0530 | 4.0682 | 4.1034 |
| (0.167, 0.167, 0) | 0.9184 | 0.9597 | 0.9622 | 4.0541 | 4.0678 | 4.0840 |
| (0, 0.167, 0) | 0.9374 | 0.9664 | 0.9684 | 4.0586 | 4.0733 | 4.1028 |

BoltzTraP2 returned 1.2861 eV for the valence band's top and 3.7742 eV for the conduction band's bottom. Their difference is a gap of 2.488 eV, against 1.798 eV in the run that relaxed the cell, which had rVV10 and other settings, and no Hubbard term. The gap is left as it is, with no hybrid's correction.

A series can swing between its points, so 40 further k-points beside the edges were calculated and kept out of the fit:

| k | V1 calculated | V1 fitted | C1 calculated | C1 fitted |
| --- | --- | --- | --- | --- |
| (0.005, 0.488, −0.011) | 1.2858 | 1.2857 | 4.1696 | 4.1695 |
| (−0.026, 0.491, 0.028) | 1.2858 | 1.2856 | 4.1692 | 4.1691 |
| (−0.016, −0.468, −0.071) | 1.2803 | 1.2803 | 4.1677 | 4.1683 |
| (−0.068, −0.441, 0.057) | 1.2666 | 1.2645 | 4.1656 | 4.1655 |
| (0.005, 0.488, 0.239) | 1.2786 | 1.2789 | 4.1699 | 4.1702 |
| (−0.026, 0.491, 0.278) | 1.2772 | 1.2772 | 4.1693 | 4.1696 |
| (−0.016, −0.468, 0.179) | 1.2787 | 1.2773 | 4.1688 | 4.1682 |
| (−0.068, −0.441, 0.307) | 1.2591 | 1.2561 | 4.1653 | 4.1655 |
| (0.005, 0.488, 0.489) | 1.2703 | 1.2703 | 4.1726 | 4.1726 |
| (−0.026, 0.491, −0.472) | 1.2706 | 1.2705 | 4.1728 | 4.1730 |
| (−0.016, −0.468, 0.429) | 1.2678 | 1.2670 | 4.1708 | 4.1711 |
| (−0.068, −0.441, −0.443) | 1.2512 | 1.2510 | 4.1680 | 4.1687 |
| (0.171, 0.488, −0.011) | 1.2692 | 1.2690 | 4.1668 | 4.1664 |
| (0.14, 0.491, 0.028) | 1.2745 | 1.2740 | 4.1688 | 4.1689 |
| (0.15, −0.468, −0.071) | 1.2724 | 1.2730 | 4.1587 | 4.1595 |
| (0.099, −0.441, 0.057) | 1.2705 | 1.2698 | 4.1595 | 4.1596 |
| (0.171, 0.488, −0.261) | 1.2618 | 1.2613 | 4.1646 | 4.1642 |
| (0.14, 0.491, −0.222) | 1.2694 | 1.2687 | 4.1658 | 4.1659 |
| (0.15, −0.468, −0.321) | 1.2623 | 1.2631 | 4.1609 | 4.1625 |
| (0.099, −0.441, −0.193) | 1.2653 | 1.2659 | 4.1554 | 4.1576 |
| (0.338, −0.012, 0.489) | 0.9158 | 0.9155 | 3.8204 | 3.8203 |
| (0.307, −0.009, −0.472) | 0.9247 | 0.9258 | 3.8407 | 3.8415 |
| (0.317, 0.032, 0.429) | 0.9224 | 0.9227 | 3.8454 | 3.8456 |
| (0.265, 0.059, −0.443) | 0.9468 | 0.9488 | 3.8954 | 3.8957 |
| (0.338, −0.012, −0.261) | 0.8952 | 0.8954 | 3.8218 | 3.8215 |
| (0.307, −0.009, −0.222) | 0.8951 | 0.8941 | 3.8440 | 3.8457 |
| (0.317, 0.032, −0.321) | 0.9121 | 0.9130 | 3.8443 | 3.8449 |
| (0.265, 0.059, −0.193) | 0.9090 | 0.9060 | 3.9034 | 3.9059 |
| (−0.495, −0.012, −0.011) | 0.8328 | 0.8329 | 3.7800 | 3.7799 |
| (0.474, −0.009, 0.028) | 0.8334 | 0.8346 | 3.7806 | 3.7802 |
| (0.484, 0.032, −0.071) | 0.8412 | 0.8401 | 3.7826 | 3.7822 |
| (0.432, 0.059, 0.057) | 0.8457 | 0.8498 | 3.8014 | 3.7988 |
| (−0.495, −0.012, 0.239) | 0.8660 | 0.8655 | 3.7771 | 3.7772 |
| (0.474, −0.009, 0.278) | 0.8715 | 0.8720 | 3.7776 | 3.7771 |
| (0.484, 0.032, 0.179) | 0.8569 | 0.8565 | 3.7824 | 3.7813 |
| (0.432, 0.059, 0.307) | 0.8870 | 0.8859 | 3.7996 | 3.7970 |
| (−0.495, −0.012, 0.489) | 0.8905 | 0.8904 | 3.7746 | 3.7745 |
| (0.474, −0.009, −0.472) | 0.8909 | 0.8908 | 3.7752 | 3.7751 |
| (0.484, 0.032, 0.429) | 0.8906 | 0.8905 | 3.7787 | 3.7779 |
| (0.432, 0.059, −0.443) | 0.9024 | 0.9003 | 3.7964 | 3.7950 |

Over all the bands, weighted by how near each level is to its edge, the root mean square miss is 1.1 meV. The series doesn't overshoot the calculated edges.

### Valleys and band edges

A valley is a minimum of a band's distance from the gap. Minima with a barrier of under 15 meV between them count as one valley, which is placed at a point of symmetry if it holds one, and its depth is that of its lowest point. These lie within 0.3 eV of their edge. Copies are those that symmetry makes, less any that are joined in that way, and more copies or bands hold more carriers at the same energy. Each band here holds one electron to a cell, since the two spins are counted apart.

| Carriers | k | Depth (eV) | Copies | Bands |
| --- | --- | --- | --- | --- |
| holes | (0, 0.5, 0) | 0.000 | 1 | 2 |
| holes | (0, 0.5, 0.5) | 0.071 | 1 | 2 |
| electrons | (0.5, 0, 0.5) | 0.000 | 1 | 1 |
| electrons | (0.5, 0, 0) | 0.091 | 1 | 1 |
| electrons | (0.5, 0, 0.5) | 0.227 | 1 | 1 |
| electrons | (0.5, 0, 0.5) | 0.267 | 1 | 1 |

The highest valence band is 0.45 eV wide among the calculated points, and the lowest conduction band 0.40 eV.

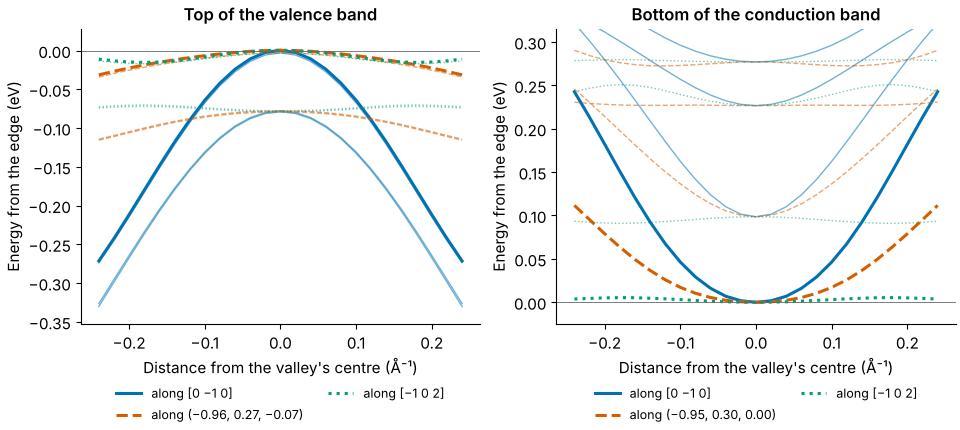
The interpolated bands of GdHoScSnBr11 (S354) near each edge, in r²SCAN+U, along the three principal axes of that side's conductivity. Thick lines are the band at the edge, and thin ones any of the next three that come into view. The two panels have their own scales.

The band at the holes' edge, in eV from that edge, through k = (0, 0.5, 0):

| Distance (Å⁻¹) | Along [0 −1 0] | Along (−0.96, 0.27, −0.07) | Along [−1 0 2] |
| --- | --- | --- | --- |
| −0.24 | −0.2715 | −0.0314 | −0.0111 |
| −0.22 | −0.2425 | −0.0268 | −0.0133 |
| −0.20 | −0.2118 | −0.0225 | −0.0148 |
| −0.18 | −0.1802 | −0.0186 | −0.0153 |
| −0.16 | −0.1487 | −0.0151 | −0.0148 |
| −0.14 | −0.1182 | −0.0120 | −0.0133 |
| −0.12 | −0.0898 | −0.0091 | −0.0110 |
| −0.10 | −0.0642 | −0.0066 | −0.0083 |
| −0.08 | −0.0421 | −0.0044 | −0.0056 |
| −0.06 | −0.0241 | −0.0025 | −0.0033 |
| −0.04 | −0.0108 | −0.0010 | −0.0014 |
| −0.02 | −0.0025 | −0.0001 | −0.0001 |
| 0.00 | 0.0003 | 0.0003 | 0.0003 |
| 0.02 | −0.0025 | −0.0001 | −0.0001 |
| 0.04 | −0.0108 | −0.0010 | −0.0014 |
| 0.06 | −0.0241 | −0.0025 | −0.0033 |
| 0.08 | −0.0421 | −0.0044 | −0.0056 |
| 0.10 | −0.0642 | −0.0066 | −0.0083 |
| 0.12 | −0.0898 | −0.0091 | −0.0110 |
| 0.14 | −0.1182 | −0.0120 | −0.0133 |
| 0.16 | −0.1487 | −0.0151 | −0.0148 |
| 0.18 | −0.1802 | −0.0186 | −0.0153 |
| 0.20 | −0.2118 | −0.0225 | −0.0148 |
| 0.22 | −0.2425 | −0.0268 | −0.0133 |
| 0.24 | −0.2715 | −0.0314 | −0.0111 |

Its rise is its mean move away from the gap at ±0.04 Å⁻¹, and a parabola has m/mₑ = 3.81 eV Å² × k² over that rise. These masses are the fitted series' at this one point, and the next section's average over all the warm carriers.

| Along | Rise (meV) | Mass (mₑ) |
| --- | --- | --- |
| [0 −1 0] | 11.10 | 0.55 |
| (−0.96, 0.27, −0.07) | 1.30 | 4.7 |
| [−1 0 2] | 1.70 | 3.6 |

The band at the electrons' edge, in eV from that edge, through k = (0.5, 0, 0.5):

| Distance (Å⁻¹) | Along [0 −1 0] | Along (−0.95, 0.30, 0.00) | Along [−1 0 2] |
| --- | --- | --- | --- |
| −0.24 | 0.2426 | 0.1116 | 0.0037 |
| −0.22 | 0.2132 | 0.0952 | 0.0044 |
| −0.20 | 0.1822 | 0.0790 | 0.0050 |
| −0.18 | 0.1509 | 0.0636 | 0.0053 |
| −0.16 | 0.1206 | 0.0493 | 0.0052 |
| −0.14 | 0.0925 | 0.0367 | 0.0046 |
| −0.12 | 0.0675 | 0.0259 | 0.0039 |
| −0.10 | 0.0463 | 0.0171 | 0.0030 |
| −0.08 | 0.0291 | 0.0103 | 0.0021 |
| −0.06 | 0.0160 | 0.0054 | 0.0012 |
| −0.04 | 0.0069 | 0.0022 | 0.0005 |
| −0.02 | 0.0017 | 0.0005 | 0.0001 |
| 0.00 | −0.0001 | −0.0001 | −0.0001 |
| 0.02 | 0.0017 | 0.0005 | 0.0001 |
| 0.04 | 0.0069 | 0.0022 | 0.0005 |
| 0.06 | 0.0160 | 0.0054 | 0.0012 |
| 0.08 | 0.0291 | 0.0103 | 0.0021 |
| 0.10 | 0.0463 | 0.0171 | 0.0030 |
| 0.12 | 0.0675 | 0.0259 | 0.0039 |
| 0.14 | 0.0925 | 0.0367 | 0.0046 |
| 0.16 | 0.1206 | 0.0493 | 0.0052 |
| 0.18 | 0.1509 | 0.0636 | 0.0053 |
| 0.20 | 0.1822 | 0.0790 | 0.0050 |
| 0.22 | 0.2132 | 0.0952 | 0.0044 |
| 0.24 | 0.2426 | 0.1116 | 0.0037 |

Its rises and masses are found in the same way. A rise that is smaller than the fit's miss gives only a rough mass.

| Along | Rise (meV) | Mass (mₑ) |
| --- | --- | --- |
| [0 −1 0] | 7.00 | 0.87 |
| (−0.95, 0.30, 0.00) | 2.30 | 2.7 |
| [−1 0 2] | 0.60 | 10 |

### Effective masses

The mass that counts for conduction averages over every valley and band that the carriers occupy. With one time τ between collisions, σ = ne²τ/m, so the calculated σ/τ and n give the tensor 1/m without any knowledge of τ.

For holes at 300 K, BoltzTraP2 returned these densities and conductivities, with σ/τ in 10¹⁶ S/(m s):

| Fermi level into the band (eV) | Holes per cm³ | xx | xy | xz | yy | yz | zz |
| --- | --- | --- | --- | --- | --- | --- | --- |
| −0.230 | 1.42×10¹⁶ | 0.0084 | 0.0144 | 0.0002 | 0.0565 | 0.0001 | 0.0014 |
| −0.210 | 3.07×10¹⁶ | 0.0181 | 0.0313 | 0.0005 | 0.1224 | 0.0002 | 0.0031 |
| −0.190 | 6.65×10¹⁶ | 0.0393 | 0.0678 | 0.0011 | 0.2653 | 0.0004 | 0.0068 |
| −0.170 | 1.44×10¹⁷ | 0.0852 | 0.1470 | 0.0025 | 0.5749 | 0.0010 | 0.0148 |
| −0.150 | 3.12×10¹⁷ | 0.1846 | 0.3184 | 0.0053 | 1.2455 | 0.0021 | 0.0319 |
| −0.130 | 6.76×10¹⁷ | 0.3997 | 0.6894 | 0.0115 | 2.6962 | 0.0045 | 0.0691 |
| −0.110 | 1.46×10¹⁸ | 0.8640 | 1.4905 | 0.0248 | 5.8281 | 0.0097 | 0.1489 |
| −0.090 | 3.15×10¹⁸ | 1.8618 | 3.2131 | 0.0531 | 12.5573 | 0.0208 | 0.3190 |
| −0.070 | 6.75×10¹⁸ | 3.9851 | 6.8831 | 0.1121 | 26.8727 | 0.0445 | 0.6745 |
| −0.050 | 1.43×10¹⁹ | 8.4140 | 14.5566 | 0.2303 | 56.7094 | 0.0939 | 1.3884 |
| −0.030 | 2.95×10¹⁹ | 17.2970 | 30.0253 | 0.4490 | 116.4670 | 0.1927 | 2.7144 |
| −0.010 | 5.82×10¹⁹ | 33.9228 | 59.2731 | 0.8017 | 228.0460 | 0.3778 | 4.8591 |

Between those rows, the 1.0×10¹⁷ holes per cm³ of a net doping of 10¹⁷ have this σ/τ, in the same unit:

```
    0.0591     0.1020     0.0017
    0.1020     0.3988     0.0007
    0.0017     0.0007     0.0102
```

Dividing by ne²/mₑ = 0.2818, also in that unit, gives 1/m in 1/mₑ:

```
    0.210     0.362     0.006
    0.362     1.415     0.002
    0.006     0.002     0.036
```

Its principal masses are 0.66 along [0 1 0], 9.1 along (0.96, −0.27, 0.07) and 28 along [−1 0 2]. The conductivity mass of grains side by side is their harmonic mean, 1.81 mₑ. The Fermi level lies 0.179 eV from the edge, inside the gap, where one parabolic band of free electrons would hold 2.42×10¹⁶ per cm³. The density-of-states mass is therefore (1.00×10¹⁷/2.42×10¹⁶)^(2/3) = 2.57 mₑ.

With four different tenths of the k-points left out of the fit, though never the two at the edges, the conductivity mass is 1.804, 1.805, 1.816 and 1.808. Its largest change, 0.010 mₑ, is taken as the error from the sampling.

For electrons at 300 K, BoltzTraP2 returned these densities and conductivities, with σ/τ in 10¹⁶ S/(m s):

| Fermi level into the band (eV) | Electrons per cm³ | xx | xy | xz | yy | yz | zz |
| --- | --- | --- | --- | --- | --- | --- | --- |
| −0.208 | 1.20×10¹⁶ | 0.0202 | 0.0068 | 0.0000 | 0.0395 | 0.0000 | 0.0002 |
| −0.188 | 2.61×10¹⁶ | 0.0438 | 0.0148 | 0.0000 | 0.0857 | −0.0001 | 0.0004 |
| −0.168 | 5.65×10¹⁶ | 0.0950 | 0.0321 | 0.0001 | 0.1856 | −0.0002 | 0.0008 |
| −0.148 | 1.22×10¹⁷ | 0.2057 | 0.0694 | 0.0002 | 0.4020 | −0.0005 | 0.0018 |
| −0.128 | 2.65×10¹⁷ | 0.4452 | 0.1502 | 0.0005 | 0.8698 | −0.0011 | 0.0039 |
| −0.108 | 5.72×10¹⁷ | 0.9615 | 0.3243 | 0.0011 | 1.8781 | −0.0024 | 0.0085 |
| −0.088 | 1.23×10¹⁸ | 2.0678 | 0.6969 | 0.0023 | 4.0379 | −0.0051 | 0.0181 |
| −0.068 | 2.62×10¹⁸ | 4.4080 | 1.4835 | 0.0048 | 8.6018 | −0.0107 | 0.0382 |
| −0.048 | 5.47×10¹⁸ | 9.2289 | 3.0968 | 0.0095 | 17.9848 | −0.0220 | 0.0783 |
| −0.028 | 1.10×10¹⁹ | 18.6705 | 6.2301 | 0.0173 | 36.2908 | −0.0431 | 0.1532 |
| −0.008 | 2.09×10¹⁹ | 35.6259 | 11.7796 | 0.0273 | 68.9568 | −0.0785 | 0.2796 |
| +0.012 | 3.65×10¹⁹ | 62.5109 | 20.4198 | 0.0358 | 120.3210 | −0.1312 | 0.4779 |
| +0.032 | 5.79×10¹⁹ | 99.5315 | 32.1379 | 0.0405 | 190.5580 | −0.2054 | 0.7930 |
| +0.052 | 8.44×10¹⁹ | 144.6840 | 46.4539 | 0.0491 | 276.2940 | −0.3128 | 1.3253 |

Between those rows, the 1.0×10¹⁷ electrons per cm³ of a net doping of 10¹⁷ have this σ/τ, in the same unit:

```
    0.1681     0.0567     0.0002
    0.0567     0.3284    -0.0004
    0.0002    -0.0004     0.0015
```

Dividing by ne²/mₑ = 0.2818, also in that unit, gives 1/m in 1/mₑ:

```
    0.596     0.201     0.001
    0.201     1.165    -0.001
    0.001    -0.001     0.005
```

Its principal masses are 0.81 along [0 1 0], 1.9 along (0.95, −0.30, 0.00) and over 30 along [−1 0 2]. The conductivity mass of grains side by side is their harmonic mean, 1.70 mₑ. The Fermi level lies 0.153 eV from the edge, inside the gap, where one parabolic band of free electrons would hold 6.67×10¹⁶ per cm³. The density-of-states mass is therefore (1.00×10¹⁷/6.67×10¹⁶)^(2/3) = 1.31 mₑ.

With four different tenths of the k-points left out of the fit, though never the two at the edges, the conductivity mass is 1.693, 1.692, 1.694 and 1.687. Its largest change, 0.011 mₑ, is taken as the error from the sampling. BoltzTraP2's four fits and sums, for both carriers, took 22 s on 4 CPUs (AMD EPYC).

Hotter carriers reach further from the edge, where a band is no longer a parabola and other valleys begin:

| Carriers | T (K) | Lightest | Middle | Heaviest | Conductivity mass | Density-of-states mass |
| --- | --- | --- | --- | --- | --- | --- |
| holes | 300 | 0.660 | 9.10 | 27.8 | 1.81 | 2.57 |
| holes | 600 | 0.761 | 14.6 | over 30 | 2.14 | 2.61 |
| holes | 900 | 0.874 | 21.1 | over 30 | 2.48 | 2.54 |
| electrons | 300 | 0.813 | 1.88 | over 30 | 1.70 | 1.31 |
| electrons | 600 | 0.935 | 2.27 | over 30 | 1.97 | 1.21 |
| electrons | 900 | 1.37 | 3.76 | over 30 | 2.96 | 1.41 |

### The undoped crystal

A band holds carriers as N = 2(m kT/2πħ²)^(3/2) levels at its edge would, with m the density-of-states mass above. Heat then excites nᵢ = √(N_c N_v) exp(−E_g/2kT) of each kind. The gap is 2.488 eV, as these bands have it, and is kept at its value for atoms at rest.

| T (K) | N_c (per cm³) | N_v (per cm³) | E_g/2kT | nᵢ (per cm³) | Fermi level above the valence top (eV) |
| --- | --- | --- | --- | --- | --- |
| 300 | 3.76×10¹⁹ | 1.04×10²⁰ | 48.12 | 0.0788 | 1.257 |
| 600 | 9.39×10¹⁹ | 2.99×10²⁰ | 24.06 | 5.95×10⁹ | 1.274 |
| 900 | 2.19×10²⁰ | 5.26×10²⁰ | 16.04 | 3.67×10¹³ | 1.278 |

### The Hall effect

With one kind of carrier alone, a Hall measurement gives n/r in place of the carriers' density n. With one time between collisions, the factor r is 1 for a single parabolic band, and departs from it where bands are warped or where light and heavy carriers conduct together. The sums were taken on a mesh of 75×63×27. For each carrier, S is the sum of v²(−∂f/∂E) along an axis, in 1/mₑ, and A is that of the slopes times the band's curvature in the plane of two axes, in 1/mₑ². For a field along axis 3, r₃ = A₁₂/(S₁S₂), and likewise for the others. None is given where the carriers would have to move along an axis with a mass over 3, since they would hop. A time that changes with energy would raise r. The fit and these sums took 12 s on 16 CPUs (Intel Xeon).

For electrons, axes 1, 2 and 3 lie along [0 −1 0], (−0.95, 0.30, 0.00) and [−1 0 2].

| T (K) | Per cm³ | S₁ | S₂ | S₃ | A₂₃ | A₁₃ | A₁₂ | r₃ |
| --- | --- | --- | --- | --- | --- | --- | --- | --- |
| 300 | 10¹⁷ | 1.229 | 0.5324 | 0.005262 | 9.231×10⁻⁵ | 0.006504 | 0.6597 | 1.01 |
| 300 | 10¹⁹ | 1.231 | 0.5364 | 0.004949 | −3.365×10⁻⁴ | 0.005993 | 0.6655 | 1.01 |
| 300 | 10²⁰ | 1.219 | 0.5438 | 0.006179 | −0.003870 | 0.005327 | 0.6752 | 1.02 |
| 600 | 10¹⁷ | 1.070 | 0.4406 | 0.01187 | −0.004547 | 0.007968 | 0.5312 | 1.13 |
| 600 | 10¹⁹ | 1.063 | 0.4366 | 0.01216 | −0.004740 | 0.008036 | 0.5256 | 1.13 |
| 600 | 10²⁰ | 0.9928 | 0.3932 | 0.01512 | −0.006209 | 0.009020 | 0.4649 | 1.19 |
| 900 | 10¹⁷ | 0.7306 | 0.2663 | 0.01553 | −0.004641 | 0.007956 | 0.3016 | 1.55 |
| 900 | 10¹⁹ | 0.7248 | 0.2632 | 0.01562 | −0.004665 | 0.007971 | 0.2975 | 1.56 |
| 900 | 10²⁰ | 0.6758 | 0.2370 | 0.01640 | −0.004795 | 0.008086 | 0.2625 | 1.64 |

### Limits

A mass's error bar is its largest change when a tenth of the k-points is left out of the fit. That covers the sampling alone, and not the functional or the model. Along (0.96, −0.27, 0.07) and [−1 0 2] the holes' mass is over 3, so their motion that way would be by hopping, and band transport's values along it aren't to be believed. Along [−1 0 2] the electrons' mass is over 3, so their motion that way would be by hopping, and band transport's values along it aren't to be believed. Spin–orbit coupling is left out of S354, though heavy elements make up much of a band edge in the run that relaxed the cell, so that side's mass is uncertain. Spin–orbit coupling is left out, though it's strong in the open f shell of Gd. So the moments are of spin alone, and wherever f states carry the current these values may be off by far more than their error bars. Any open shell's filling is the one in which the run settled, and wasn't compared with others. The 4f electrons are held in the core, so their levels and moments, which may trap or scatter carriers, are left out. No Boltzmann mobility is given. Moments that heat has disordered would scatter the carriers and change their bands, which this calculation leaves out. Whether the crystal can be doped is a question for its defects.
